# Simulated properties of La2GaCu10Si5Sb6, polymorph S19

La2GaCu10Si5Sb6 is treated as an alloy, with no charges. A structure search gave the polymorphs and their orderings their names. These logs supplement a report on the compound, whose other calculations supply the inputs that aren't derived here.

S19, an ordered state, as partly relaxed in r²SCAN+rVV10 with no U, in fractional coordinates:
Cm; a 11.619, b 4.146, c 18.189, α 90.0, β 94.0, γ 90.0
La 2a 0.035 0.000 0.918
La 2a 0.205 0.000 0.138
Ga 2a 0.152 0.500 0.268
Si 2a 0.108 0.000 0.621
Si 2a 0.402 0.500 0.629
Si 2a 0.020 0.500 0.046
Si 2a 0.389 0.000 0.550
Si 2a 0.098 0.500 0.543
Cu 2a 0.125 0.500 0.410
Cu 2a 0.166 0.000 0.749
Cu 2a 0.308 0.500 0.502
Cu 2a 0.453 0.000 0.313
Cu 2a 0.437 0.500 0.081
Cu 2a 0.001 0.500 0.172
Cu 2a 0.196 0.500 0.668
Cu 2a 0.343 0.000 0.681
Cu 2a 0.180 0.000 0.493
Cu 2a 0.367 0.500 0.763
Sb 2a 0.038 0.500 0.774
Sb 2a 0.242 0.000 0.350
Sb 2a 0.398 0.500 0.223
Sb 2a 0.317 0.000 0.857
Sb 2a 0.470 0.500 0.407
Sb 2a 0.237 0.500 0.999
La has 16 or 18 neighbours at 3.14–4.34 Å (uncounted ones from 3.98); Ga has 7 neighbours at 2.38–3.22 Å (uncounted ones from 3.02); Cu has 8 to 10 neighbours at 2.31–3.62 Å (uncounted ones from 2.86); Si has 7 or 8 neighbours at 2.31–3.34 Å (uncounted ones from 2.86); Sb has 6 to 9 neighbours at 2.55–3.98 Å (uncounted ones from 3.02).

A calculation below may use another cell or other axes, or relax the structure again.

## Charges and bonding of La2GaCu10Si5Sb6 in polymorph S19

It is one ordered structure, in space group Cm.

Bader's analysis divides space at the surfaces across which the electron density has no gradient, so that each nucleus has a basin. The basins were found in the density of all electrons, rebuilt from the projector-augmented waves, with the weights of Yu and Trinkle in critic2. The smooth valence density was then added up in them, since a grid can't resolve the cusps at the nuclei.

The cell has 24 atoms, and these vectors in Å, which fix the axes x, y and z and all fractional coordinates: a₁ = (0.0000, -4.1459, 0.0000); a₂ = (-5.8096, 2.0730, 0.0000); a₃ = (1.2624, 0.0000, -18.1453). The density is that of r²SCAN+rVV10 in VASP at 600 eV, on a 9×6×2 mesh of k-points, and is tabulated on a grid of 72×108×320 points.

```
       N       E                     dE             d eps       ncg     rms          rms(c)
DAV:   1    -0.406212373907E+03   -0.40621E+03   -0.27312E+01 25672   0.137E+02    0.715E+01
DAV:   2    -0.740829791306E+03   -0.33462E+03   -0.58930E+02 31008   0.302E+02    0.766E+02
DAV:   3    -0.707524433337E+03    0.33305E+02   -0.91858E+02 31576   0.315E+02    0.475E+02
DAV:   4    -0.474609025549E+03    0.23292E+03   -0.12925E+03 27392   0.768E+02    0.276E+02
DAV:   5    -0.407255020582E+03    0.67354E+02   -0.50640E+02 26456   0.650E+02    0.167E+02
DAV:   6    -0.412682536263E+03   -0.54275E+01   -0.20720E+02 31616   0.140E+02    0.133E+02
DAV:   7    -0.415767309994E+03   -0.30848E+01   -0.85826E+01 31376   0.102E+02    0.113E+02
DAV:   8    -0.406292240492E+03    0.94751E+01   -0.53522E+01 31416   0.652E+01    0.910E+01
DAV:   9    -0.393045932717E+03    0.13246E+02   -0.36372E+01 30840   0.546E+01    0.568E+01
DAV:  10    -0.383503147301E+03    0.95428E+01   -0.29016E+01 30944   0.473E+01    0.301E+01
DAV:  11    -0.381630673803E+03    0.18725E+01   -0.11844E+01 30152   0.403E+01    0.198E+01
DAV:  12    -0.380414025790E+03    0.12166E+01   -0.50570E+00 31184   0.238E+01    0.182E+01
DAV:  13    -0.379950763076E+03    0.46326E+00   -0.23775E+00 31560   0.139E+01    0.165E+01
DAV:  14    -0.379433100052E+03    0.51766E+00   -0.87134E-01 31512   0.889E+00    0.145E+01
DAV:  15    -0.379061759382E+03    0.37134E+00   -0.35212E-01 31432   0.688E+00    0.132E+01
DAV:  16    -0.377938329952E+03    0.11234E+01   -0.59692E-01 29680   0.966E+00    0.111E+01
DAV:  17    -0.375725529744E+03    0.22128E+01   -0.34366E+00 29184   0.209E+01    0.129E+01
DAV:  18    -0.375669778902E+03    0.55751E-01   -0.25822E+00 31528   0.114E+01    0.134E+01
DAV:  19    -0.375720521724E+03   -0.50743E-01   -0.63661E-01 31432   0.720E+00    0.128E+01
DAV:  20    -0.375464259056E+03    0.25626E+00   -0.25407E-01 28704   0.609E+00    0.126E+01
DAV:  21    -0.375712571794E+03   -0.24831E+00   -0.23351E-01 30424   0.632E+00    0.151E+01
DAV:  22    -0.375402927668E+03    0.30964E+00   -0.26441E-01 27808   0.878E+00    0.156E+01
DAV:  23    -0.375169149119E+03    0.23378E+00   -0.61731E-01 30856   0.642E+00    0.152E+01
DAV:  24    -0.375024562640E+03    0.14459E+00   -0.34397E-01 29720   0.774E+00    0.148E+01
DAV:  25    -0.375030235793E+03   -0.56732E-02   -0.10001E+00 28312   0.146E+01    0.137E+01
DAV:  26    -0.375270793143E+03   -0.24056E+00   -0.12973E+00 31528   0.860E+00    0.144E+01
DAV:  27    -0.375188543257E+03    0.82250E-01   -0.34966E-01 31352   0.632E+00    0.133E+01
DAV:  28    -0.375144570297E+03    0.43973E-01   -0.14726E-01 31616   0.300E+00    0.131E+01
DAV:  29    -0.375141609913E+03    0.29604E-02   -0.72940E-02 31512   0.236E+00    0.130E+01
DAV:  30    -0.375132252059E+03    0.93579E-02   -0.17328E-02 30152   0.936E-01    0.130E+01
DAV:  31    -0.374905174658E+03    0.22708E+00   -0.31514E-01 23880   0.991E+00    0.111E+01
DAV:  32    -0.374960366581E+03   -0.55192E-01   -0.26191E-01 30416   0.420E+00    0.115E+01
DAV:  33    -0.374914993392E+03    0.45373E-01   -0.84765E-02 31040   0.335E+00    0.108E+01
DAV:  34    -0.374979818452E+03   -0.64825E-01   -0.67905E-02 25424   0.506E+00    0.115E+01
DAV:  35    -0.375011029931E+03   -0.31211E-01   -0.55124E-02 27744   0.516E+00    0.114E+01
DAV:  36    -0.374969879358E+03    0.41151E-01   -0.64779E-02 26760   0.387E+00    0.111E+01
DAV:  37    -0.374933138686E+03    0.36741E-01   -0.48278E-02 26056   0.287E+00    0.104E+01
DAV:  38    -0.374898105163E+03    0.35034E-01   -0.55424E-02 30928   0.172E+00    0.988E+00
DAV:  39    -0.374850915351E+03    0.47190E-01   -0.32805E-02 27488   0.240E+00    0.905E+00
DAV:  40    -0.374827015278E+03    0.23900E-01   -0.66114E-02 30936   0.142E+00    0.836E+00
DAV:  41    -0.374830412984E+03   -0.33977E-02   -0.22569E-02 30616   0.144E+00    0.842E+00
DAV:  42    -0.374824394181E+03    0.60188E-02   -0.37614E-03 27056   0.673E-01    0.829E+00
DAV:  43    -0.374821159433E+03    0.32347E-02   -0.43678E-03 27544   0.508E-01    0.812E+00
DAV:  44    -0.374817670158E+03    0.34893E-02   -0.12191E-03 27296   0.623E-01    0.804E+00
DAV:  45    -0.374801935183E+03    0.15735E-01   -0.11615E-02 27088   0.124E+00    0.729E+00
DAV:  46    -0.374797219698E+03    0.47155E-02   -0.47506E-03 28592   0.982E-01    0.705E+00
DAV:  47    -0.374810914363E+03   -0.13695E-01   -0.19207E-02 27728   0.227E+00    0.784E+00
DAV:  48    -0.374819992881E+03   -0.90785E-02   -0.16163E-02 30712   0.898E-01    0.841E+00
DAV:  49    -0.374819788933E+03    0.20395E-03   -0.36584E-03 28032   0.523E-01    0.835E+00
DAV:  50    -0.374819616121E+03    0.17281E-03   -0.85775E-04 25752   0.303E-01    0.837E+00
DAV:  51    -0.374822473562E+03   -0.28574E-02   -0.78784E-04 24584   0.300E-01    0.853E+00
DAV:  52    -0.374862444733E+03   -0.39971E-01   -0.25169E-02 24040   0.209E+00    0.101E+01
DAV:  53    -0.374887626061E+03   -0.25181E-01   -0.29640E-02 29400   0.115E+00    0.111E+01
DAV:  54    -0.374872845802E+03    0.14780E-01   -0.12092E-02 25176   0.120E+00    0.103E+01
DAV:  55    -0.374862213734E+03    0.10632E-01   -0.36239E-03 27040   0.557E-01    0.970E+00
DAV:  56    -0.374825140579E+03    0.37073E-01   -0.16548E-02 25096   0.167E+00    0.822E+00
DAV:  57    -0.374845843203E+03   -0.20703E-01   -0.12779E-02 26552   0.137E+00    0.940E+00
DAV:  58    -0.374839099285E+03    0.67439E-02   -0.52709E-03 25880   0.939E-01    0.917E+00
DAV:  59    -0.374838262539E+03    0.83675E-03   -0.65118E-03 29392   0.437E-01    0.904E+00
DAV:  60    -0.374827567743E+03    0.10695E-01   -0.34086E-03 29504   0.707E-01    0.820E+00
DAV:  61    -0.374806197997E+03    0.21370E-01   -0.13397E-02 25280   0.127E+00    0.659E+00
DAV:  62    -0.374795919020E+03    0.10279E-01   -0.38513E-01 23512   0.751E+00    0.285E+00
DAV:  63    -0.374803234270E+03   -0.73153E-02   -0.22146E-01 31592   0.349E+00    0.231E+00
DAV:  64    -0.374808247426E+03   -0.50132E-02   -0.43100E-02 31184   0.231E+00    0.229E+00
DAV:  65    -0.374795907766E+03    0.12340E-01   -0.12508E-02 27616   0.151E+00    0.204E+00
DAV:  66    -0.374790916138E+03    0.49916E-02   -0.77862E-03 29112   0.782E-01    0.210E+00
DAV:  67    -0.374777355510E+03    0.13561E-01   -0.11383E-02 26208   0.174E+00    0.231E+00
DAV:  68    -0.374776116870E+03    0.12386E-02   -0.19455E-02 31112   0.863E-01    0.260E+00
DAV:  69    -0.374776164240E+03   -0.47370E-04   -0.65435E-03 30816   0.766E-01    0.254E+00
DAV:  70    -0.374776108105E+03    0.56135E-04   -0.29904E-03 27920   0.427E-01    0.259E+00
DAV:  71    -0.374775601185E+03    0.50692E-03   -0.15567E-03 28320   0.429E-01    0.258E+00
DAV:  72    -0.374772373626E+03    0.32276E-02   -0.11279E-02 29120   0.151E+00    0.129E+00
DAV:  73    -0.374772066324E+03    0.30730E-03   -0.53616E-03 29968   0.817E-01    0.123E+00
DAV:  74    -0.374772520326E+03   -0.45400E-03   -0.25333E-03 30432   0.664E-01    0.124E+00
DAV:  75    -0.374772127223E+03    0.39310E-03   -0.14829E-03 26064   0.445E-01    0.924E-01
DAV:  76    -0.374771923892E+03    0.20333E-03   -0.32170E-04 23512   0.247E-01    0.808E-01
DAV:  77    -0.374771325379E+03    0.59851E-03   -0.61217E-04 21472   0.496E-01    0.610E-01
DAV:  78    -0.374771243773E+03    0.81606E-04   -0.11347E-03 24008   0.321E-01    0.608E-01
DAV:  79    -0.374771357208E+03   -0.11344E-03   -0.82876E-04 24840   0.222E-01    0.568E-01
DAV:  80    -0.374771319108E+03    0.38100E-04   -0.14892E-04 20848   0.144E-01    0.494E-01
DAV:  81    -0.374771309532E+03    0.95768E-05   -0.43653E-05 16464   0.762E-02    0.461E-01
DAV:  82    -0.374771288801E+03    0.20731E-04   -0.62170E-05 19584   0.108E-01    0.389E-01
DAV:  83    -0.374771293209E+03   -0.44080E-05   -0.74677E-06 11680   0.636E-02
   1 F= -.37477129E+03 E0= -.37475442E+03  d E =-.337515E-01
```

This is critic2's table, with the atoms in order of atomic number. Volumes are in bohr³, each of 0.14818 Å³. The last column has the valence electrons in each basin, and the columns cp, ncp and mult, which label the sites, aren't used. Nor are Pop and Lap, the sums of the whole density and its Laplacian, which the cusps spoil.

```
* Integrated atomic properties
# Integrable properties 1 to 4
# Id   cp   ncp   Name  Z   mult     Volume            Pop             Lap          electrons
  1    1    1      Si   14  --   9.97909090E+01  1.38197444E+01  9.27417341E-02  3.87837581E+00
  2    2    2      Si   14  --   9.79082236E+01  1.42488457E+01  4.74382548E-02  3.89118902E+00
  3    3    3      Si   14  --   1.37016454E+02  1.43117318E+01 -2.60506342E-01  4.39110504E+00
  4    4    4      Si   14  --   1.05740787E+02  1.45353193E+01 -1.90815316E-01  3.90456975E+00
  5    5    5      Si   14  --   1.01522410E+02  1.39482248E+01 -3.58137077E-01  3.96617984E+00
  6    6    6      Cu   29  --   8.59740823E+01  3.04095533E+01 -1.96225386E+00  1.10683961E+01
  7    7    7      Cu   29  --   8.98771390E+01  2.96388501E+01  2.55711419E-01  1.11092315E+01
  8    8    8      Cu   29  --   8.90718941E+01  2.82740806E+01 -1.93121061E+00  1.10998395E+01
  9    9    9      Cu   29  --   8.96434410E+01  2.90208146E+01  5.34817174E-01  1.10834687E+01
  10   10   10     Cu   29  --   1.04779322E+02  2.83466865E+01  3.88720129E-01  1.12515985E+01
  11   11   11     Cu   29  --   9.99691026E+01  3.08175682E+01 -8.27357971E-01  1.13502217E+01
  12   12   12     Cu   29  --   8.45354499E+01  2.87806642E+01 -8.04823934E-02  1.10633782E+01
  13   13   13     Cu   29  --   8.48055653E+01  2.92017650E+01 -2.36438235E-01  1.11041182E+01
  14   14   14     Cu   29  --   8.43017867E+01  3.02863894E+01  2.36557257E+00  1.10794659E+01
  15   15   15     Cu   29  --   9.37821681E+01  2.86238227E+01  3.80381755E-01  1.10529014E+01
  16   16   16     Ga   31  --   1.16164504E+02  3.09742734E+01 -2.85352730E-01  1.29949730E+01
  17   17   17     Sb   51  --   1.71888328E+02  5.02762924E+01 -3.25897678E-01  1.52753028E+01
  18   18   18     Sb   51  --   1.65810521E+02  4.97822279E+01 -4.71260989E-01  1.51472948E+01
  19   19   19     Sb   51  --   1.70613619E+02  4.99229009E+01 -4.43774432E-02  1.53417847E+01
  20   20   20     Sb   51  --   1.93201292E+02  4.97022223E+01  3.06183116E-01  1.52981454E+01
  21   21   21     Sb   51  --   1.56672303E+02  4.99439190E+01  1.94262938E+00  1.48479426E+01
  22   22   22     Sb   51  --   2.20348073E+02  5.19634337E+01  4.25399429E-01  1.57526481E+01
  23   23   23     La   57  --   1.53604497E+02  5.37102043E+01 -8.45218399E-01  9.53402843E+00
  24   24   24     La   57  --   1.52353610E+02  5.39862390E+01  1.07971407E+00  9.51384241E+00
------------------------------------------------------------------------------------------------
  Sum                            2.94937548E+03  8.04525774E+02  3.02868841E-13  2.55000002E+02
```

critic2 took 6.5 s, reading the grids included, with 16 threads (Intel(R) Xeon(R) Processor).

The basins hold 255.000 of the cell's 255 valence electrons, and fill 437.05 of its 437.05 Å³. An atom's charge is the valence count that the calculation gives it, less the electrons N in its basin. Its radius is that of a sphere of the basin's volume.

| Site | Atoms | Fractional position | Valence | N | Charge (e) | Volume (Å³) | Radius (Å) |
| --- | --- | --- | --- | --- | --- | --- | --- |
| La1 | 1 | 0.035 0.069 0.918 | 11 | 9.534 | +1.466 | 22.76 | 1.76 |
| La2 | 1 | 0.205 0.409 0.138 | 11 | 9.514 | +1.486 | 22.58 | 1.75 |
| Ga | 1 | 0.652 0.305 0.268 | 13 | 12.995 | +0.005 | 17.21 | 1.60 |
| Si1 | 1 | 0.108 0.217 0.621 | 4 | 3.878 | +0.122 | 14.79 | 1.52 |
| Si2 | 1 | 0.902 0.804 0.629 | 4 | 3.891 | +0.109 | 14.51 | 1.51 |
| Si3 | 1 | 0.520 0.040 0.046 | 4 | 4.391 | -0.391 | 20.30 | 1.69 |
| Si4 | 1 | 0.389 0.778 0.550 | 4 | 3.905 | +0.095 | 15.67 | 1.55 |
| Si5 | 1 | 0.598 0.197 0.543 | 4 | 3.966 | +0.034 | 15.04 | 1.53 |
| Cu1 | 1 | 0.625 0.250 0.410 | 11 | 11.068 | -0.068 | 12.74 | 1.45 |
| Cu2 | 1 | 0.166 0.332 0.749 | 11 | 11.109 | -0.109 | 13.32 | 1.47 |
| Cu3 | 1 | 0.808 0.617 0.502 | 11 | 11.100 | -0.100 | 13.20 | 1.47 |
| Cu4 | 1 | 0.453 0.906 0.313 | 11 | 11.084 | -0.084 | 13.28 | 1.47 |
| Cu5 | 1 | 0.937 0.874 0.081 | 11 | 11.252 | -0.252 | 15.53 | 1.55 |
| Cu6 | 1 | 0.501 0.003 0.172 | 11 | 11.350 | -0.350 | 14.81 | 1.52 |
| Cu7 | 1 | 0.696 0.393 0.668 | 11 | 11.063 | -0.063 | 12.53 | 1.44 |
| Cu8 | 1 | 0.343 0.685 0.681 | 11 | 11.104 | -0.104 | 12.57 | 1.44 |
| Cu9 | 1 | 0.180 0.359 0.493 | 11 | 11.079 | -0.079 | 12.49 | 1.44 |
| Cu10 | 1 | 0.867 0.733 0.763 | 11 | 11.053 | -0.053 | 13.90 | 1.49 |
| Sb1 | 1 | 0.538 0.076 0.774 | 15 | 15.275 | -0.275 | 25.47 | 1.83 |
| Sb2 | 1 | 0.242 0.484 0.350 | 15 | 15.147 | -0.147 | 24.57 | 1.80 |
| Sb3 | 1 | 0.898 0.796 0.223 | 15 | 15.342 | -0.342 | 25.28 | 1.82 |
| Sb4 | 1 | 0.317 0.634 0.857 | 15 | 15.298 | -0.298 | 28.63 | 1.90 |
| Sb5 | 1 | 0.970 0.941 0.407 | 15 | 14.848 | +0.152 | 23.22 | 1.77 |
| Sb6 | 1 | 0.737 0.473 0.999 | 15 | 15.753 | -0.753 | 32.65 | 1.98 |

For an error bar the charges were found again in r²SCAN with lighter settings: 500 eV, a 6×4×2 mesh, a grid of 60×90×250 points and no rVV10.

```
* Integrated atomic properties
# Integrable properties 1 to 4
# Id   cp   ncp   Name  Z   mult     Volume            Pop             Lap          electrons
  1    1    1      Si   14  --   1.00121718E+02  1.35551984E+01  1.51038670E-01  3.89464905E+00
  2    2    2      Si   14  --   9.83210402E+01  1.40955461E+01 -1.17392613E+00  3.91028715E+00
  3    3    3      Si   14  --   1.37326826E+02  1.41181856E+01  2.80419403E-01  4.40800214E+00
  4    4    4      Si   14  --   1.06301724E+02  1.37179981E+01 -2.87826135E-02  3.92316062E+00
  5    5    5      Si   14  --   1.01871563E+02  1.39742893E+01  1.72687411E-01  3.98308785E+00
  6    6    6      Cu   29  --   8.55764108E+01  2.75798537E+01 -1.70154750E-01  1.10555347E+01
  7    7    7      Cu   29  --   8.97306582E+01  3.02122733E+01 -7.25582038E-01  1.10993864E+01
  8    8    8      Cu   29  --   8.87609038E+01  2.76037147E+01 -6.36635926E-01  1.10865152E+01
  9    9    9      Cu   29  --   8.94297390E+01  2.81561285E+01 -3.71677649E-01  1.10750318E+01
  10   10   10     Cu   29  --   1.04804802E+02  2.84462627E+01  1.93565362E-01  1.12463356E+01
  11   11   11     Cu   29  --   9.95071797E+01  3.30292183E+01  1.59622840E+00  1.13337531E+01
  12   12   12     Cu   29  --   8.43745970E+01  2.83946853E+01  6.29996483E-01  1.10525864E+01
  13   13   13     Cu   29  --   8.45006803E+01  2.82087297E+01  4.94951297E-01  1.10916626E+01
  14   14   14     Cu   29  --   8.38777798E+01  2.80619187E+01  6.38377044E-01  1.10631894E+01
  15   15   15     Cu   29  --   9.36510663E+01  3.60715473E+01  4.57437721E+00  1.10438088E+01
  16   16   16     Ga   31  --   1.16221301E+02  3.05887977E+01  5.69891366E-01  1.29992757E+01
  17   17   17     Sb   51  --   1.72339478E+02  4.93215430E+01 -3.75010328E+00  1.52873466E+01
  18   18   18     Sb   51  --   1.66025971E+02  4.87985121E+01 -1.77756803E-01  1.51521177E+01
  19   19   19     Sb   51  --   1.70891238E+02  4.98811178E+01 -6.01404413E-01  1.53505258E+01
  20   20   20     Sb   51  --   1.93056565E+02  5.20234812E+01 -6.94693719E-01  1.52993983E+01
  21   21   21     Sb   51  --   1.56922089E+02  4.88079499E+01  4.69543866E-01  1.48549579E+01
  22   22   22     Sb   51  --   2.20423297E+02  5.00202644E+01 -5.60731719E-01  1.57551436E+01
  23   23   23     La   57  --   1.53074810E+02  5.33984269E+01  1.02195309E+00  9.52399742E+00
  24   24   24     La   57  --   1.52264046E+02  5.29841941E+01 -1.90158055E+00  9.51024408E+00
------------------------------------------------------------------------------------------------
  Sum                            2.94937548E+03  8.01049837E+02 -2.10185203E-11  2.54999998E+02
```

critic2 took 3.0 s, reading the grids included, with 16 threads (Intel(R) Xeon(R) Processor).

The error bar is the size of the change in each element's mean. It covers the settings, but neither the functional nor the choice of how to divide space.

| Element | First run (e) | Lighter settings (e) | ± |
| --- | --- | --- | --- |
| La | +1.476 | +1.483 | 0.007 |
| Ga | +0.005 | +0.001 | 0.004 |
| Si | -0.006 | -0.024 | 0.018 |
| Cu | -0.126 | -0.115 | 0.011 |
| Sb | -0.277 | -0.283 | 0.006 |

Hirshfeld's rule divides space otherwise. It shares the density at each point among the atoms in proportion to their free, neutral densities, and usually gives smaller charges. Here it was applied to the smooth valence density of the first run.

```
* Integrated atomic properties
# Integrable properties 1 to 4
# Id   cp   ncp   Name  Z   mult     Volume            Pop             Lap          electrons
  1    1    1      Si   14  --   1.04459158E+02  1.40223819E+01  1.47338178E+00  4.08225539E+00
  2    2    2      Si   14  --   1.02854096E+02  1.44605619E+01  1.58317859E+00  4.10391775E+00
  3    3    3      Si   14  --   1.21975151E+02  1.40716046E+01  9.86908928E-01  4.16916344E+00
  4    4    4      Si   14  --   1.09409004E+02  1.47200312E+01  1.31829474E+00  4.09045311E+00
  5    5    5      Si   14  --   1.04188290E+02  1.40820005E+01  1.46053466E+00  4.10106822E+00
  6    6    6      Cu   29  --   8.38487229E+01  3.02800028E+01 -1.11584660E+00  1.09443232E+01
  7    7    7      Cu   29  --   8.62846595E+01  2.94668554E+01 -1.26841242E+00  1.09429200E+01
  8    8    8      Cu   29  --   8.52534424E+01  2.80952220E+01 -1.48266071E+00  1.09221886E+01
  9    9    9      Cu   29  --   8.66712042E+01  2.88697730E+01 -1.22832487E+00  1.09412861E+01
  10   10   10     Cu   29  --   9.29720286E+01  2.80018532E+01 -1.77081390E+00  1.09149579E+01
  11   11   11     Cu   29  --   8.72468267E+01  3.04094539E+01 -1.68570504E+00  1.09517527E+01
  12   12   12     Cu   29  --   8.15752686E+01  2.86343278E+01 -1.35691551E+00  1.09174388E+01
  13   13   13     Cu   29  --   8.09830475E+01  2.90213132E+01 -1.33890742E+00  1.09244226E+01
  14   14   14     Cu   29  --   8.16005648E+01  3.01290699E+01 -1.41452852E+00  1.09236514E+01
  15   15   15     Cu   29  --   8.99308952E+01  2.84957590E+01 -1.02599231E+00  1.09307263E+01
  16   16   16     Ga   31  --   1.15919450E+02  3.10342450E+01  1.70114999E-01  1.30497428E+01
  17   17   17     Sb   51  --   1.59210559E+02  5.00599395E+01  5.90330503E-01  1.50560085E+01
  18   18   18     Sb   51  --   1.59386009E+02  4.96795722E+01  7.08719491E-01  1.50413174E+01
  19   19   19     Sb   51  --   1.57015062E+02  4.96375226E+01  5.73362107E-01  1.50555067E+01
  20   20   20     Sb   51  --   1.76812918E+02  4.94174501E+01  1.31486341E-01  1.50149064E+01
  21   21   21     Sb   51  --   1.59385857E+02  5.00771587E+01  9.92923733E-01  1.49737122E+01
  22   22   22     Sb   51  --   1.82889089E+02  5.12493076E+01 -7.77446411E-01  1.50448909E+01
  23   23   23     La   57  --   2.24057771E+02  5.51628001E+01  2.05181738E+00  1.09574356E+01
  24   24   24     La   57  --   2.15446406E+02  5.54475676E+01  2.42450046E+00  1.09459555E+01
------------------------------------------------------------------------------------------------
  Sum                            2.94937548E+03  8.04525774E+02 -4.75900208E-10  2.55000002E+02
```

critic2 took 22.0 s, reading the grids included, with 16 threads (Intel(R) Xeon(R) Processor).

| Element | Valence | Mean N | Hirshfeld charge (e) | Bader charge (e) |
| --- | --- | --- | --- | --- |
| La | 11 | 10.952 | +0.048 | +1.476 |
| Ga | 13 | 13.050 | -0.050 | +0.005 |
| Si | 4 | 4.109 | -0.109 | -0.006 |
| Cu | 11 | 10.931 | +0.069 | -0.126 |
| Sb | 15 | 15.031 | -0.031 | -0.277 |

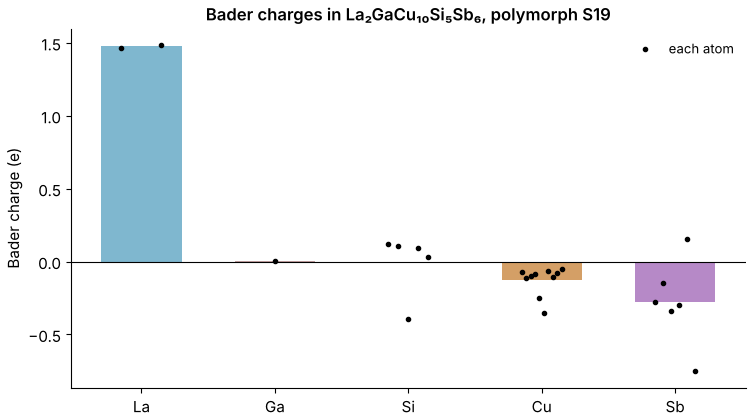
The Bader charge of each atom (dots) and each element's mean (bars).

Neighbours are pairs with no third atom in the sphere that they span, and within 1.2 times either atom's nearest distance, with each distance scaled by the two covalent radii. A contact with under a fifth of the density of the densest one between the same elements is left out, as is one whose line dips twice. Along each pair's straight line the density of all electrons was interpolated, and its least value found. That lies close to the bond critical point of an unbent bond. It is low where closed shells touch, and higher where electrons are shared. Its place divides the distance into two radii.

| Pair | Distance (Å) | In the cell | Least density (e/Å³) | First radius (Å) | Second radius (Å) |
| --- | --- | --- | --- | --- | --- |
| Si1–Si2 | 2.412 | 1 | 0.539 | 1.21 | 1.21 |
| Si4–Si5 | 2.448 | 1 | 0.506 | 1.20 | 1.25 |
| Si1–Si5 | 2.517 | 2 | 0.405 | 1.26 | 1.26 |
| Si2–Si4 | 2.521 | 2 | 0.401 | 1.26 | 1.26 |
| Cu6–Si3 | 2.307 | 1 | 0.462 | 1.20 | 1.11 |
| Cu2–Si1 | 2.370 | 1 | 0.422 | 1.21 | 1.16 |
| Cu5–Si3 | 2.387 | 2 | 0.420 | 1.19 | 1.19 |
| Cu8–Si2 | 2.400 | 2 | 0.405 | 1.22 | 1.18 |
| Cu3–Si4 | 2.407 | 2 | 0.411 | 1.20 | 1.20 |
| Cu7–Si1 | 2.439 | 2 | 0.385 | 1.22 | 1.22 |
| Cu1–Si5 | 2.450 | 1 | 0.372 | 1.23 | 1.23 |
| Cu3–Si2 | 2.472 | 1 | 0.369 | 1.26 | 1.21 |
| Cu9–Si5 | 2.474 | 2 | 0.362 | 1.24 | 1.24 |
| Cu7–Si5 | 2.480 | 1 | 0.366 | 1.24 | 1.24 |
| Cu8–Si4 | 2.481 | 1 | 0.372 | 1.24 | 1.24 |
| Cu10–Si2 | 2.513 | 1 | 0.344 | 1.23 | 1.28 |
| Cu9–Si1 | 2.531 | 1 | 0.342 | 1.27 | 1.27 |
| Cu7–Si2 | 2.543 | 1 | 0.316 | 1.27 | 1.27 |
| Cu9–Si4 | 2.573 | 1 | 0.323 | 1.26 | 1.31 |
| Cu3–Si5 | 2.596 | 1 | 0.295 | 1.30 | 1.30 |
| Si3–Sb6 | 2.714 | 1 | 0.350 | 1.25 | 1.47 |
| Ga–Sb2 | 2.727 | 2 | 0.340 | 1.25 | 1.47 |
| Ga–Cu6 | 2.382 | 1 | 0.402 | 1.21 | 1.17 |
| Ga–Cu4 | 2.514 | 1 | 0.308 | 1.26 | 1.26 |
| Ga–Cu1 | 2.638 | 1 | 0.262 | 1.32 | 1.32 |
| Cu2–Sb4 | 2.546 | 1 | 0.393 | 1.17 | 1.37 |
| Cu4–Sb2 | 2.584 | 1 | 0.378 | 1.19 | 1.40 |
| Cu6–Sb3 | 2.599 | 2 | 0.357 | 1.20 | 1.40 |
| Cu2–Sb1 | 2.611 | 2 | 0.352 | 1.20 | 1.41 |
| Cu3–Sb5 | 2.651 | 1 | 0.343 | 1.19 | 1.46 |
| Cu5–Sb3 | 2.659 | 1 | 0.317 | 1.22 | 1.44 |
| Cu5–Sb6 | 2.673 | 1 | 0.320 | 1.20 | 1.47 |
| Cu4–Sb5 | 2.682 | 2 | 0.325 | 1.23 | 1.45 |
| Cu4–Sb3 | 2.690 | 2 | 0.315 | 1.21 | 1.48 |
| Cu8–Sb1 | 2.741 | 1 | 0.294 | 1.26 | 1.48 |
| Cu1–Sb5 | 2.743 | 2 | 0.294 | 1.26 | 1.48 |
| Cu9–Sb2 | 2.745 | 1 | 0.285 | 1.26 | 1.48 |
| Cu1–Sb2 | 2.747 | 2 | 0.287 | 1.26 | 1.48 |
| Cu7–Sb1 | 2.761 | 1 | 0.280 | 1.27 | 1.49 |
| Cu10–Sb4 | 2.770 | 2 | 0.283 | 1.27 | 1.50 |
| Cu9–Sb5 | 2.802 | 1 | 0.260 | 1.29 | 1.51 |
| Cu10–Sb1 | 2.871 | 2 | 0.236 | 1.32 | 1.55 |
| Cu2–Cu8 | 2.476 | 1 | 0.296 | 1.24 | 1.24 |
| Cu10–Cu7 | 2.534 | 1 | 0.272 | 1.27 | 1.27 |
| Cu3–Cu9 | 2.556 | 2 | 0.276 | 1.28 | 1.28 |
| Cu10–Cu8 | 2.564 | 2 | 0.270 | 1.28 | 1.28 |
| Cu2–Cu7 | 2.580 | 2 | 0.270 | 1.29 | 1.29 |
| Cu1–Cu4 | 2.581 | 1 | 0.269 | 1.29 | 1.29 |
| Cu1–Cu9 | 2.613 | 2 | 0.256 | 1.31 | 1.31 |
| Cu1–Cu3 | 2.615 | 1 | 0.245 | 1.31 | 1.31 |
| Cu4–Cu6 | 2.663 | 1 | 0.242 | 1.33 | 1.33 |
| Cu7–Cu8 | 2.680 | 2 | 0.235 | 1.34 | 1.34 |
| Cu5–Cu6 | 2.729 | 2 | 0.236 | 1.36 | 1.36 |
| Sb1–Sb4 | 3.060 | 1 | 0.237 | 1.53 | 1.53 |
| La1–Si3 | 3.137 | 2 | 0.190 | 1.57 | 1.57 |
| La2–Si3 | 3.344 | 2 | 0.136 | 1.64 | 1.71 |
| La2–Ga | 3.223 | 2 | 0.146 | 1.64 | 1.58 |
| La2–Sb6 | 3.314 | 2 | 0.178 | 1.59 | 1.72 |
| La1–Sb1 | 3.336 | 2 | 0.167 | 1.60 | 1.73 |
| La2–Sb3 | 3.352 | 2 | 0.156 | 1.61 | 1.74 |
| La1–Sb6 | 3.390 | 2 | 0.151 | 1.63 | 1.76 |
| La1–Sb4 | 3.394 | 2 | 0.149 | 1.63 | 1.76 |
| La1–Sb4 | 3.536 | 1 | 0.112 | 1.70 | 1.84 |
| La2–Sb2 | 3.849 | 1 | 0.085 | 1.77 | 2.08 |
| La1–Sb6 | 3.857 | 1 | 0.065 | 1.81 | 2.04 |
| La2–Sb3 | 3.977 | 1 | 0.073 | 1.83 | 2.15 |
| La2–Cu5 | 3.213 | 1 | 0.135 | 1.67 | 1.54 |
| La2–Cu6 | 3.232 | 2 | 0.142 | 1.65 | 1.58 |
| La1–Cu5 | 3.240 | 1 | 0.139 | 1.65 | 1.59 |
| La1–Cu10 | 3.313 | 1 | 0.118 | 1.69 | 1.62 |
| La2–Cu6 | 3.460 | 1 | 0.099 | 1.76 | 1.70 |
| La1–Cu2 | 3.524 | 1 | 0.096 | 1.76 | 1.76 |
| La2–Cu5 | 3.617 | 2 | 0.086 | 1.81 | 1.81 |
| La1–La1 | 4.146 | 1 | 0.064 | 2.07 | 2.07 |
| La2–La2 | 4.146 | 1 | 0.058 | 2.07 | 2.07 |
| La1–La2 | 4.343 | 1 | 0.060 | 2.17 | 2.17 |

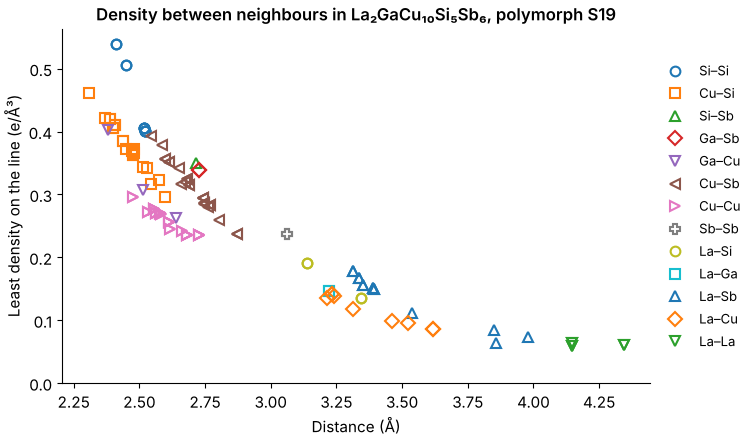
The least electron density on the straight line between each pair of neighbours, against their distance.

This is the density in e/Å³ along the densest contact of each pair of elements, against the share of the way from the first atom to the second.

| Share | Si–Si, 2.41 Å | Cu–Si, 2.31 Å | Si–Sb, 2.71 Å | Ga–Sb, 2.73 Å | Ga–Cu, 2.38 Å | Cu–Sb, 2.55 Å | Cu–Cu, 2.48 Å | Sb–Sb, 3.06 Å | La–Si, 3.14 Å | La–Ga, 3.22 Å | La–Sb, 3.31 Å | La–Cu, 3.23 Å | La–La, 4.15 Å |
| --- | --- | --- | --- | --- | --- | --- | --- | --- | --- | --- | --- | --- | --- |
| 0.15 | 9.44 | 27.5 | 5.54 | 17.4 | 27.9 | 21.1 | 23.1 | 16.7 | 13.3 | 11.7 | 10.2 | 11.5 | 3.83 |
| 0.20 | 2.42 | 11 | 1.29 | 4.81 | 9.13 | 7.32 | 8.36 | 5.26 | 3.71 | 3.37 | 3.1 | 3.35 | 1.62 |
| 0.25 | 0.914 | 4.18 | 0.557 | 1.58 | 3.11 | 2.6 | 3.04 | 1.72 | 1.9 | 1.76 | 1.64 | 1.75 | 0.723 |
| 0.30 | 0.633 | 1.78 | 0.432 | 0.714 | 1.3 | 1.11 | 1.27 | 0.751 | 1.07 | 0.967 | 0.879 | 0.951 | 0.301 |
| 0.35 | 0.58 | 0.934 | 0.39 | 0.452 | 0.725 | 0.611 | 0.657 | 0.437 | 0.579 | 0.509 | 0.462 | 0.496 | 0.139 |
| 0.40 | 0.557 | 0.62 | 0.363 | 0.362 | 0.515 | 0.44 | 0.418 | 0.314 | 0.327 | 0.276 | 0.263 | 0.268 | 0.0841 |
| 0.45 | 0.544 | 0.501 | 0.351 | 0.34 | 0.429 | 0.394 | 0.322 | 0.256 | 0.219 | 0.176 | 0.189 | 0.172 | 0.0672 |
| 0.50 | 0.539 | 0.464 | 0.357 | 0.351 | 0.402 | 0.409 | 0.296 | 0.237 | 0.19 | 0.146 | 0.179 | 0.143 | 0.0637 |
| 0.55 | 0.544 | 0.465 | 0.394 | 0.398 | 0.421 | 0.471 | 0.315 | 0.251 | 0.205 | 0.156 | 0.208 | 0.15 | 0.0672 |
| 0.60 | 0.557 | 0.48 | 0.479 | 0.493 | 0.522 | 0.602 | 0.405 | 0.305 | 0.249 | 0.193 | 0.268 | 0.184 | 0.0841 |
| 0.65 | 0.579 | 0.507 | 0.693 | 0.707 | 0.792 | 0.914 | 0.64 | 0.424 | 0.312 | 0.261 | 0.374 | 0.254 | 0.139 |
| 0.70 | 0.632 | 0.593 | 1.28 | 1.28 | 1.52 | 1.77 | 1.26 | 0.735 | 0.388 | 0.398 | 0.586 | 0.414 | 0.301 |
| 0.75 | 0.912 | 1.01 | 3.15 | 3.08 | 3.62 | 4.34 | 3.03 | 1.71 | 0.472 | 0.756 | 1.19 | 0.861 | 0.723 |
| 0.80 | 2.42 | 2.98 | 9.05 | 8.86 | 9.75 | 11.7 | 8.38 | 5.26 | 0.724 | 2.09 | 3.55 | 2.45 | 1.62 |
| 0.85 | 9.44 | 11.3 | 22.8 | 22.6 | 25.6 | 25.9 | 23.1 | 16.7 | 2.68 | 8.55 | 12.8 | 9.07 | 3.83 |

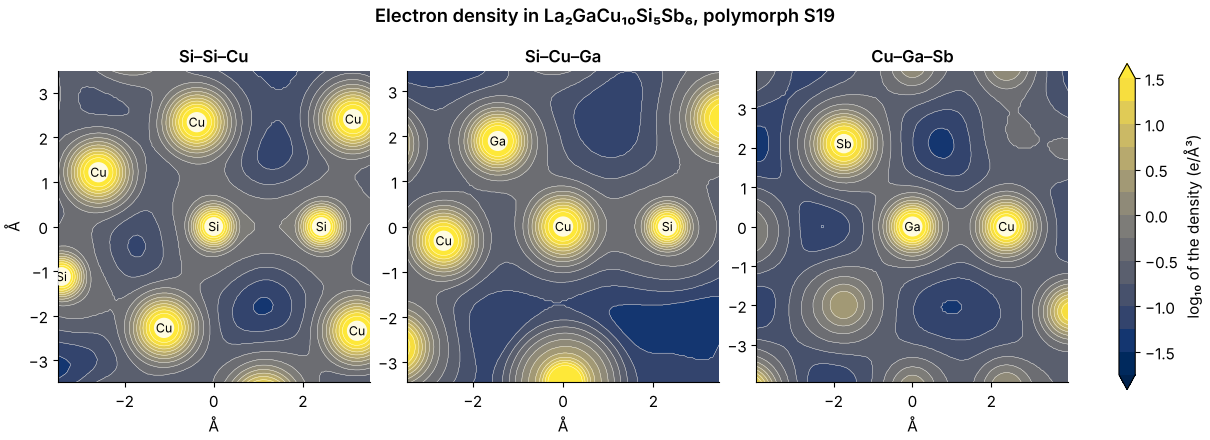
The density of all electrons in planes through Si–Si–Cu, Si–Cu–Ga and Cu–Ga–Sb, with contours a quarter of a decade apart. Atoms within 0.35 Å of a plane are labelled.

The electron localisation function, ELF, is near 1 where electrons pair, 0.5 in a uniform gas, and near 0 between closed shells. It was found from the smooth valence orbitals on a grid of 28×40×112 points, so it is only qualitative near a nucleus, and means nothing inside the cores. These are its values along the same lines.

| Share | Si–Si | Cu–Si | Si–Sb | Ga–Sb | Ga–Cu | Cu–Sb | Cu–Cu | Sb–Sb | La–Si | La–Ga | La–Sb | La–Cu | La–La |
| --- | --- | --- | --- | --- | --- | --- | --- | --- | --- | --- | --- | --- | --- |
| 0.25 | 0.81 | 0.14 | 0.57 | 0.19 | 0.16 | 0.17 | 0.18 | 0.34 | 0.88 | 0.88 | 0.88 | 0.88 | 0.77 |
| 0.30 | 0.89 | 0.22 | 0.66 | 0.20 | 0.23 | 0.20 | 0.23 | 0.40 | 0.82 | 0.81 | 0.80 | 0.82 | 0.42 |
| 0.35 | 0.93 | 0.23 | 0.69 | 0.23 | 0.25 | 0.19 | 0.21 | 0.37 | 0.63 | 0.62 | 0.56 | 0.60 | 0.13 |
| 0.40 | 0.94 | 0.26 | 0.68 | 0.39 | 0.30 | 0.24 | 0.20 | 0.36 | 0.33 | 0.30 | 0.27 | 0.29 | 0.07 |
| 0.45 | 0.94 | 0.37 | 0.64 | 0.55 | 0.40 | 0.38 | 0.22 | 0.37 | 0.18 | 0.14 | 0.18 | 0.14 | 0.08 |
| 0.50 | 0.94 | 0.54 | 0.58 | 0.60 | 0.41 | 0.49 | 0.24 | 0.35 | 0.22 | 0.14 | 0.28 | 0.14 | 0.10 |
| 0.55 | 0.94 | 0.67 | 0.48 | 0.56 | 0.30 | 0.50 | 0.20 | 0.35 | 0.42 | 0.26 | 0.48 | 0.22 | 0.08 |
| 0.60 | 0.94 | 0.72 | 0.41 | 0.50 | 0.21 | 0.49 | 0.17 | 0.33 | 0.66 | 0.41 | 0.56 | 0.29 | 0.07 |
| 0.65 | 0.93 | 0.72 | 0.40 | 0.47 | 0.21 | 0.47 | 0.19 | 0.34 | 0.78 | 0.40 | 0.50 | 0.27 | 0.13 |
| 0.70 | 0.89 | 0.66 | 0.36 | 0.41 | 0.21 | 0.38 | 0.21 | 0.38 | 0.81 | 0.27 | 0.47 | 0.22 | 0.42 |
| 0.75 | 0.81 | 0.53 | 0.23 | 0.27 | 0.16 | 0.22 | 0.17 | 0.32 | 0.78 | 0.23 | 0.42 | 0.23 | 0.77 |

| Pair | Mean ELF where the density is least |
| --- | --- |
| Si–Si | 0.83 |
| Cu–Si | 0.52 |
| Si–Sb | 0.63 |
| Ga–Sb | 0.57 |
| Ga–Cu | 0.36 |
| Cu–Sb | 0.37 |
| Cu–Cu | 0.25 |
| Sb–Sb | 0.35 |
| La–Si | 0.17 |
| La–Ga | 0.16 |
| La–Sb | 0.15 |
| La–Cu | 0.12 |
| La–La | 0.08 |

Only the outer shell of Si counts in this ELF, which raises it beside that element even where a bond is ionic. A high value there doesn't show covalent bonding.

Its maxima above 0.6 that lie over 0.45 Å from every nucleus mark bonding pairs, lone pairs, or the closed outer shell of an anion or a cation. One this close to a heavy atom can lie inside its core. In a void with almost no density the function is unreliable. This is the highest beside each site.

| Nearest site | ELF | Fractional position | Distance (Å) | Next nearest | Its distance (Å) |
| --- | --- | --- | --- | --- | --- |
| Si2 | 0.94 | 0.000 0.000 0.625 | 1.15 | Si1 | 1.27 |
| Si5 | 0.94 | 0.500 0.000 0.545 | 1.15 | Si4 | 1.30 |
| La2 | 0.89 | 0.143 0.300 0.116 | 0.73 | Cu5 | 2.51 |
| La1 | 0.89 | 0.964 0.950 0.929 | 0.73 | Cu5 | 2.83 |
| Si3 | 0.89 | 0.500 0.000 0.991 | 1.02 | La1 | 2.51 |
| Si4 | 0.81 | 0.321 0.650 0.518 | 0.91 | Cu9 | 1.72 |
| Si1 | 0.80 | 0.321 0.225 0.589 | 1.05 | Si5 | 1.48 |
| Sb1 | 0.74 | 0.571 0.150 0.848 | 1.38 | La1 | 2.48 |
| Sb4 | 0.69 | 0.429 0.825 0.911 | 1.43 | La1 | 2.46 |
| Sb6 | 0.67 | 0.607 0.375 0.929 | 1.41 | La1 | 2.48 |
| Sb3 | 0.64 | 0.786 0.575 0.196 | 1.34 | Ga | 2.10 |
| Sb2 | 0.62 | 0.321 0.375 0.286 | 1.41 | Ga | 1.60 |

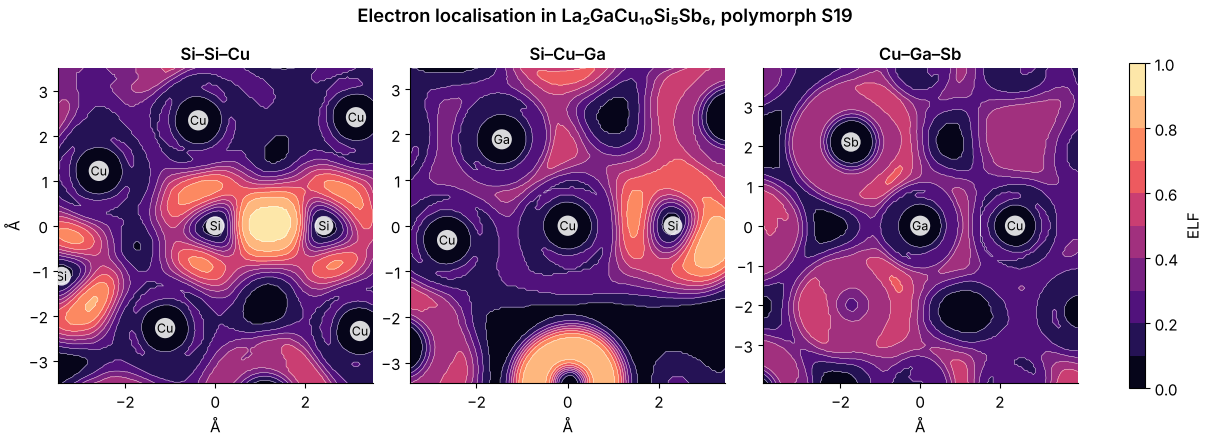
The electron localisation function of the valence electrons in planes through Si–Si–Cu, Si–Cu–Ga and Cu–Ga–Sb. Atoms within 0.35 Å of a plane are labelled, and values inside their cores mean nothing. Any specks or ragged edges where the density is low are numerical noise.

VASP averages an electron's electrostatic energy in the smooth density over a small sphere round each nucleus. Between atoms of one element, a lower energy tends to bind the core electrons more tightly. It isn't a core level, which also feels exchange and correlation, and the true shape of the atom's own shells inside its sphere. So calculated core levels can split by more or less. These are VASP's values in eV, with the atoms in order of atomic number.

```
 average (electrostatic) potential at core
       1 -85.5434       2 -85.4472       3 -84.8492       4 -85.3807       5 -85.6173
       6 -58.7060       7 -58.4153       8 -58.5817       9 -58.6194      10 -58.2931
      11 -58.5912      12 -58.5641      13 -58.5767      14 -58.7424      15 -58.1576
      16-114.1665      17 -85.0997      18 -85.3331      19 -85.3168      20 -85.0643
      21 -85.5503      22 -84.6718      23-131.2124      24-131.4736
```

| Site | Energy at the core (eV) | Below the element's mean (eV) | Madelung potential of the Bader charges (V) |
| --- | --- | --- | --- |
| La1 | -131.212 | -0.13 | -7.01 |
| La2 | -131.474 | +0.13 | -7.99 |
| Ga | -114.166 | 0.00 | -0.42 |
| Si1 | -85.543 | +0.18 | -2.78 |
| Si2 | -85.447 | +0.08 | -2.60 |
| Si3 | -84.849 | -0.52 | +5.09 |
| Si4 | -85.381 | +0.01 | -2.58 |
| Si5 | -85.617 | +0.25 | -2.14 |
| Cu1 | -58.706 | +0.18 | -2.00 |
| Cu2 | -58.415 | -0.11 | -0.59 |
| Cu3 | -58.582 | +0.06 | -1.30 |
| Cu4 | -58.619 | +0.09 | -1.71 |
| Cu5 | -58.293 | -0.23 | +2.55 |
| Cu6 | -58.591 | +0.07 | +2.72 |
| Cu7 | -58.564 | +0.04 | -1.51 |
| Cu8 | -58.577 | +0.05 | -1.10 |
| Cu9 | -58.742 | +0.22 | -1.71 |
| Cu10 | -58.158 | -0.37 | -0.64 |
| Sb1 | -85.100 | -0.07 | +2.10 |
| Sb2 | -85.333 | +0.16 | -0.94 |
| Sb3 | -85.317 | +0.14 | +1.98 |
| Sb4 | -85.064 | -0.11 | +3.38 |
| Sb5 | -85.550 | +0.38 | -3.57 |
| Sb6 | -84.672 | -0.50 | +8.12 |

The Madelung potentials are Ewald sums over point charges at the other nuclei. A higher one binds electrons more tightly, but it leaves out the atom's own charge and the shapes of its neighbours, so it need not follow small shifts. Their energy, E = ½ Σ qV, is -0.72 eV per atom with the Bader charges.

## Optical properties of La2GaCu10Si5Sb6 in polymorph S19

It is one ordered structure, in space group Cm.

#### Set-up

The cell has 24 atoms, and these vectors in Å, which fix the axes x, y and z and all fractional coordinates: a₁ = (0.0000, -4.1459, 0.0000); a₂ = (-5.8096, 2.0730, 0.0000); a₃ = (1.2624, 0.0000, -18.1453). The ground state is that of r²SCAN+rVV10 in VASP, at 600 eV on a 9×6×2 mesh, with 255 valence electrons.

```
       N       E                     dE             d eps       ncg     rms          rms(c)
DAV:   1     0.658456421953E+04    0.65846E+04   -0.49262E+04 25168   0.154E+04
DAV:   2     0.249870776112E+04   -0.40859E+04   -0.36163E+04 19488   0.325E+03
DAV:   3     0.427472602963E+03   -0.20712E+04   -0.19428E+04 24312   0.778E+02
DAV:   4    -0.182820122777E+03   -0.61029E+03   -0.57280E+03 31096   0.653E+02
DAV:   5    -0.341033507086E+03   -0.15821E+03   -0.14178E+03 31176   0.447E+02
DAV:   6    -0.397535597460E+03   -0.56502E+02   -0.51882E+02 31592   0.266E+02    0.136E+02
DAV:   7    -0.340590002158E+03    0.56946E+02   -0.30814E+02 31616   0.221E+02    0.748E+01
DAV:   8    -0.362582254059E+03   -0.21992E+02   -0.23782E+02 31608   0.143E+02    0.407E+01
DAV:   9    -0.370497381383E+03   -0.79151E+01   -0.89870E+01 31616   0.110E+02    0.346E+01
DAV:  10    -0.374326241015E+03   -0.38289E+01   -0.36865E+01 31608   0.557E+01    0.196E+01
DAV:  11    -0.375650897235E+03   -0.13247E+01   -0.13924E+01 31312   0.408E+01    0.160E+01
DAV:  12    -0.374710631528E+03    0.94027E+00   -0.52267E+00 30880   0.251E+01    0.799E+00
DAV:  13    -0.374644894122E+03    0.65737E-01   -0.32133E+00 31600   0.131E+01    0.686E+00
DAV:  14    -0.374749132954E+03   -0.10424E+00   -0.99507E-01 31216   0.939E+00    0.613E+00
DAV:  15    -0.374732829001E+03    0.16304E-01   -0.10924E+00 30312   0.103E+01    0.560E+00
DAV:  16    -0.374770697306E+03   -0.37868E-01   -0.60197E-01 31296   0.105E+01    0.348E+00
DAV:  17    -0.374784570975E+03   -0.13874E-01   -0.24331E-01 31544   0.403E+00    0.290E+00
DAV:  18    -0.374789094719E+03   -0.45237E-02   -0.10938E-01 31600   0.296E+00    0.224E+00
DAV:  19    -0.374783519022E+03    0.55757E-02   -0.36405E-02 31616   0.169E+00    0.210E+00
DAV:  20    -0.374783468650E+03    0.50372E-04   -0.19788E-02 31616   0.133E+00    0.192E+00
DAV:  21    -0.374788802004E+03   -0.53334E-02   -0.17750E-02 31568   0.124E+00    0.196E+00
DAV:  22    -0.374775757707E+03    0.13044E-01   -0.33223E-02 29024   0.293E+00    0.154E+00
DAV:  23    -0.374775233264E+03    0.52444E-03   -0.77133E-02 31552   0.278E+00    0.190E+00
DAV:  24    -0.374778737564E+03   -0.35043E-02   -0.28362E-02 31560   0.176E+00    0.186E+00
DAV:  25    -0.374776580734E+03    0.21568E-02   -0.71838E-03 31592   0.101E+00    0.171E+00
DAV:  26    -0.374775766209E+03    0.81453E-03   -0.47037E-03 30328   0.766E-01    0.158E+00
DAV:  27    -0.374775926989E+03   -0.16078E-03   -0.23758E-02 31144   0.171E+00    0.138E+00
DAV:  28    -0.374775867479E+03    0.59510E-04   -0.11143E-02 27368   0.170E+00    0.138E+00
DAV:  29    -0.374777405010E+03   -0.15375E-02   -0.51926E-03 28952   0.706E-01    0.176E+00
DAV:  30    -0.374773415277E+03    0.39897E-02   -0.53870E-03 28288   0.110E+00    0.147E+00
DAV:  31    -0.374772529344E+03    0.88593E-03   -0.54141E-03 30680   0.529E-01    0.148E+00
DAV:  32    -0.374772773443E+03   -0.24410E-03   -0.16942E-03 28984   0.408E-01    0.152E+00
DAV:  33    -0.374772932058E+03   -0.15861E-03   -0.70366E-04 25376   0.153E-01    0.168E+00
DAV:  34    -0.374772741321E+03    0.19074E-03   -0.49472E-04 25376   0.247E-01    0.171E+00
DAV:  35    -0.374772677782E+03    0.63539E-04   -0.34446E-04 25256   0.137E-01    0.174E+00
DAV:  36    -0.374772552051E+03    0.12573E-03   -0.27288E-04 25232   0.151E-01    0.166E+00
DAV:  37    -0.374772434073E+03    0.11798E-03   -0.34250E-04 28296   0.222E-01    0.130E+00
DAV:  38    -0.374772203592E+03    0.23048E-03   -0.27929E-04 27280   0.258E-01    0.122E+00
DAV:  39    -0.374772133742E+03    0.69851E-04   -0.19735E-04 25032   0.110E-01    0.121E+00
DAV:  40    -0.374772160035E+03   -0.26294E-04   -0.94275E-05 23024   0.902E-02    0.125E+00
DAV:  41    -0.374772050895E+03    0.10914E-03   -0.60222E-05 18768   0.823E-02    0.120E+00
DAV:  42    -0.374771926146E+03    0.12475E-03   -0.81439E-05 21280   0.945E-02    0.114E+00
DAV:  43    -0.374771743826E+03    0.18232E-03   -0.10196E-04 22736   0.852E-02    0.934E-01
DAV:  44    -0.374771693707E+03    0.50119E-04   -0.28048E-05 14392   0.696E-02    0.866E-01
DAV:  45    -0.374771592414E+03    0.10129E-03   -0.30213E-05 15048   0.698E-02    0.716E-01
DAV:  46    -0.374771477608E+03    0.11481E-03   -0.13285E-04 22664   0.987E-02    0.559E-01
DAV:  47    -0.374771484170E+03   -0.65623E-05   -0.34968E-05 16736   0.789E-02
   1 F= -.37477148E+03 E0= -.37475458E+03  d E =-.338036E-01
```

Its density was then held while many empty bands were found on other meshes. ε₂ is the sum of the squared dipoles of all the vertical transitions at each energy, broadened by Gaussians of 0.2 eV, and ε₁ follows from it by the Kramers–Kronig relation. This treats electrons and holes as independent, so it has no excitons, no local fields and no transitions that need a phonon. These are the optical run's main settings.

```
ENCUT = 600
NBANDS = 262
ISMEAR = 0
SIGMA = 0.2
METAGGA = R2SCAN
LUSE_VDW = True
BPARAM = 11.95
CPARAM = 0.0093
ICHARG = 11
LOPTICS = True
OMEGAMAX = 120
NEDOS = 12001
CSHIFT = 0.01
```

#### Convergence

Bands cross the Fermi level, so there is no gap, and the free electrons screen light with a plasma energy ωp, which their velocities at the Fermi level set. The run has no spin. Magnetic order or a larger cell, which it doesn't allow, could open a gap. A run is complete up to its top band's lowest level, measured from the Fermi level, and VASP rounds the number of bands up to suit its processors.

On the 7×5×2 mesh VASP gives this tensor of ωp², in eV²:

```
 plasma frequency squared (from intraband transitions)
       5.119       0.000      -0.097
       0.000       8.023       0.000
      -0.097       0.000       2.512
```

On the 8×5×2 mesh VASP gives this tensor of ωp², in eV²:

```
 plasma frequency squared (from intraband transitions)
       4.961       0.000      -0.135
       0.000       8.450       0.000
      -0.135       0.000       2.778
```

On the 8×6×2 mesh VASP gives this tensor of ωp², in eV²:

```
 plasma frequency squared (from intraband transitions)
       4.896       0.000      -0.225
       0.000       8.092       0.000
      -0.225       0.000       3.184
```

| Mesh | Distinct points | Bands | Complete to (eV) | ωp² along x (eV²) | Along y | Along z |
| --- | --- | --- | --- | --- | --- | --- |
| 7×5×2 | 36 | 272 | 20.27 | 5.12 | 8.02 | 2.51 |
| 8×5×2 | 42 | 272 | 20.23 | 4.96 | 8.45 | 2.78 |
| 8×6×2 | 48 | 272 | 20.33 | 4.90 | 8.09 | 3.18 |

A metal's sums are rough, so the meshes are averaged. The free electrons add −ωp² / (ω (ω + iγ)) to the tensor, with an assumed damping γ of 0.1 eV. VASP's mean ωp² is 5.335 eV², whose root is 2.31 eV. That is rough, and its filling is smeared by 0.2 eV. The calculation of the carriers, which interpolates the bands to a far denser mesh, gave principal plasma energies of 1.246, 2.038 and 2.721 eV. Those are used from here on, along their own axes: 1.246 eV along (0.07, 0.00, 1.00), 2.038 eV along (1.00, 0.00, -0.07) and 2.721 eV along (0.00, 1.00, 0.00).

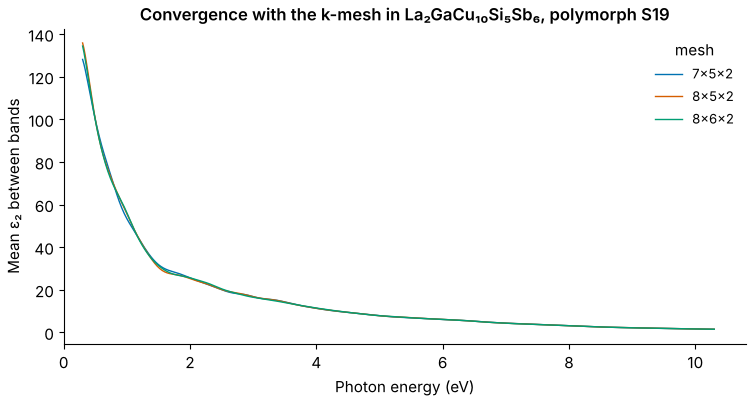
The mean ε₂ of transitions between bands on each k-mesh, as calculated, with no shift and no further smoothing.

#### The spectrum

 These are rows of VASP's imaginary part, every 0.1 eV and then every 0.5, on the 8×6×2 mesh, which has only the transitions between bands.

```
  frequency dependent IMAGINARY DIELECTRIC FUNCTION (independent particle, no local field effects) density-density
     E(ev)      X         Y         Z
    0.100000  100.728722   90.661679   76.861228
    0.200000  151.455055  130.851494  119.561902
    0.300000  152.840185  125.456667  125.052283
    0.400000  132.887594  107.451744  111.699341
    0.500000  108.863546   94.736315   95.810960
    0.600000   88.255392   86.199619   83.290522
    0.700000   75.486862   77.401929   73.864090
    0.800000   68.426450   69.622440   66.675804
    0.900000   61.288117   65.066939   60.952969
    1.000000   52.132617   61.451267   55.004424
    1.100000   43.746379   56.005416   48.270643
    1.200000   38.548850   49.130247   41.849071
    1.300000   35.801765   42.427545   36.436898
    1.400000   33.721663   37.112572   32.139407
    1.500000   31.487434   33.656475   29.030558
    1.600000   29.171871   31.495962   27.019313
    1.700000   27.366735   29.751079   26.054657
    1.800000   26.416945   28.273558   25.889185
    1.900000   25.870043   27.315555   25.717985
    2.000000   25.177591   26.669248   24.948644
    2.100000   24.312477   25.805010   24.089669
    2.200000   23.391401   24.354091   23.838826
    2.300000   22.451861   22.403719   23.752213
    2.400000   21.438916   20.566131   22.997240
    2.500000   20.216210   19.375279   21.727254
    2.600000   18.883730   18.765947   20.597891
    2.700000   17.744693   18.347725   19.658182
    2.800000   16.868162   17.850324   18.676194
    2.900000   16.085048   17.293528   17.798422
    3.000000   15.352003   16.793219   17.237883
    3.100000   14.762972   16.268639   16.896441
    3.200000   14.386741   15.554528   16.563872
    3.300000   14.210886   14.673299   16.161838
    3.400000   14.093655   13.812815   15.670875
    3.500000   13.845512   13.126294   15.030049
    3.600000   13.396584   12.630860   14.295116
    3.700000   12.798204   12.262774   13.635184
    3.800000   12.131566   11.911981   13.133733
    3.900000   11.482931   11.443296   12.775356
    4.000000   10.936839   10.846031   12.491647
    4.100000   10.501697   10.259647   12.167215
    4.200000   10.118863    9.806288   11.725324
    4.300000    9.768146    9.471070   11.205894
    4.400000    9.466249    9.126476   10.711710
    4.500000    9.231924    8.710269   10.277359
    4.600000    9.045327    8.302307    9.825017
    4.700000    8.839106    7.972656    9.303057
    4.800000    8.603249    7.700753    8.787166
    4.900000    8.374241    7.457960    8.368725
    5.000000    8.159397    7.259879    8.041795
    5.100000    7.987122    7.116600    7.741727
    5.200000    7.881063    7.006487    7.427838
    5.300000    7.762172    6.905427    7.104148
    5.400000    7.525681    6.802872    6.809722
    5.500000    7.203658    6.694139    6.583437
    5.600000    6.926481    6.584648    6.415197
    5.700000    6.754001    6.483111    6.258651
    5.800000    6.635156    6.372889    6.085468
    5.900000    6.496747    6.238582    5.923060
    6.000000    6.316005    6.100907    5.823813
    6.100000    6.113037    5.982882    5.777785
    6.200000    5.911413    5.870697    5.709380
    6.300000    5.714802    5.719445    5.565804
    6.400000    5.500927    5.504196    5.346583
    6.500000    5.257388    5.272706    5.081264
    6.600000    5.011407    5.090598    4.824275
    6.700000    4.789716    4.955477    4.622864
    6.800000    4.585135    4.818729    4.475025
    6.900000    4.381838    4.651213    4.349534
    7.000000    4.188265    4.470058    4.228550
    7.100000    4.034956    4.303243    4.115102
    7.200000    3.938577    4.152641    4.010222
    7.300000    3.876993    4.024715    3.900204
    7.400000    3.807339    3.930243    3.778456
    7.500000    3.696249    3.836020    3.655182
    7.600000    3.538453    3.698883    3.537976
    7.700000    3.364047    3.535181    3.420780
    7.800000    3.210592    3.392555    3.296309
    7.900000    3.085278    3.284598    3.164723
    8.000000    2.971084    3.189317    3.024664
    8.100000    2.855836    3.086374    2.882045
    8.200000    2.739507    2.974780    2.761748
    8.300000    2.625102    2.862275    2.678362
    8.400000    2.514732    2.752385    2.611507
    8.500000    2.415658    2.640308    2.532748
    8.600000    2.342026    2.531220    2.438622
    8.700000    2.293566    2.442130    2.344192
    8.800000    2.249152    2.366194    2.257858
    8.900000    2.196438    2.283977    2.178355
    9.000000    2.137277    2.198080    2.110785
    9.100000    2.072150    2.117833    2.062802
    9.200000    2.004918    2.048411    2.027812
    9.300000    1.938496    1.999699    1.989352
    9.400000    1.868604    1.970360    1.938847
    9.500000    1.797447    1.938843    1.881404
    9.600000    1.732882    1.887510    1.826960
    9.700000    1.678661    1.820442    1.775289
    9.800000    1.634227    1.754363    1.717710
    9.900000    1.592793    1.700157    1.657500
   10.000000    1.544614    1.656651    1.604278
   10.100000    1.487712    1.615079    1.555473
   10.200000    1.429423    1.565926    1.508936
   10.300000    1.376250    1.511600    1.470596
   10.500000    1.294021    1.443490    1.406937
   11.000000    1.234747    1.289504    1.229392
   11.500000    1.107484    1.140867    1.102796
   12.000000    0.994344    0.984369    1.000003
   12.500000    0.888503    0.876776    0.885935
   13.000000    0.790991    0.769509    0.804367
   13.500000    0.705034    0.711873    0.718226
   14.000000    0.634771    0.648972    0.658151
   14.500000    0.585220    0.599362    0.610096
   15.000000    0.520155    0.522485    0.530495
   15.500000    0.487360    0.489779    0.501838
   16.000000    0.470865    0.456013    0.486505
   16.500000    0.447741    0.429674    0.452101
   17.000000    0.448874    0.449940    0.457033
   17.500000    0.592580    0.546872    0.560972
   18.000000    0.601506    0.578279    0.557008
   18.500000    0.585674    0.563455    0.569831
   19.000000    0.643821    0.609154    0.633650
   19.500000    0.766099    0.665437    0.766119
   20.000000    0.749814    0.659477    0.695275
```

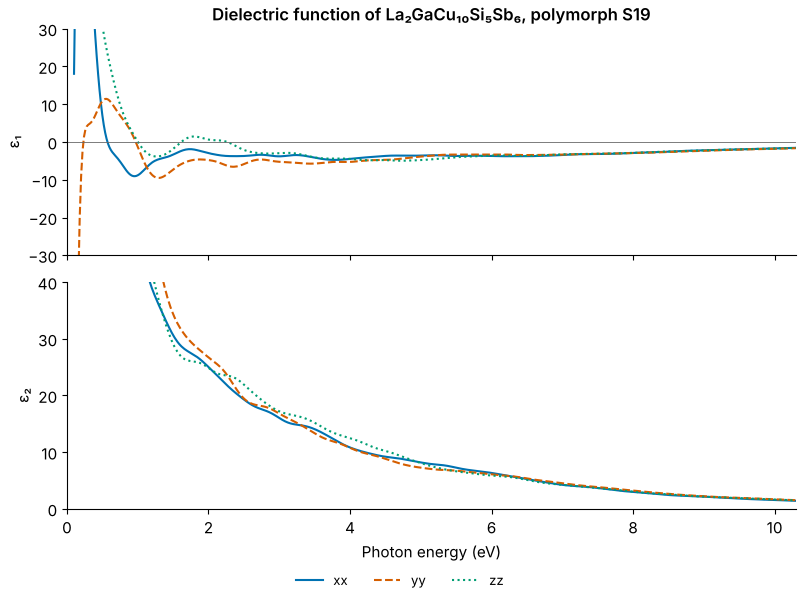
The real (top) and imaginary (bottom) diagonal parts of the dielectric tensor from independent transitions in r²SCAN+rVV10, with the free electrons' term. It is drawn from 0.1 eV, with the scales cut.

The table gives the tensor that results, in the axes above, each value as a mean over 0.02 eV. The complex index is n + ik = √ε, the absorption coefficient is α = 4πk/λ, and the reflectance face on is |(√ε − 1)/(√ε + 1)|². In the table n, k and α are those of the mean of the tensor's diagonal, and R is the mean over its three principal polarisations.

| Energy (eV) | ε₁ xx | ε₁ yy | ε₁ zz | ε₂ xx | ε₂ yy | ε₂ zz | n | k | α (1/µm) | R (%) |
| --- | --- | --- | --- | --- | --- | --- | --- | --- | --- | --- |
| 0.2 | 81.64 | -9.17 | 109.45 | 178.86 | 211.43 | 132.69 | 11.073 | 7.872 | 15.96 | 79.1 |
| 0.3 | 59.61 | 4.54 | 73.27 | 163.86 | 152.08 | 126.15 | 10.003 | 7.366 | 22.40 | 77.5 |
| 0.4 | 28.11 | 7.04 | 46.39 | 143.74 | 115.66 | 110.94 | 8.763 | 7.044 | 28.56 | 75.9 |
| 0.5 | 7.10 | 10.82 | 30.81 | 117.96 | 95.93 | 96.12 | 7.773 | 6.647 | 33.68 | 74.3 |
| 0.6 | -1.37 | 10.96 | 20.97 | 95.06 | 85.78 | 84.93 | 7.048 | 6.285 | 38.22 | 73.0 |
| 0.7 | -3.99 | 8.37 | 13.18 | 79.72 | 78.18 | 75.89 | 6.481 | 6.012 | 42.66 | 71.9 |
| 0.8 | -6.52 | 5.76 | 7.28 | 69.00 | 71.73 | 67.42 | 5.983 | 5.798 | 47.02 | 71.0 |
| 0.9 | -8.72 | 2.90 | 3.32 | 59.09 | 67.03 | 60.08 | 5.533 | 5.609 | 51.16 | 70.3 |
| 1.0 | -8.83 | -1.27 | 0.10 | 50.04 | 62.73 | 53.82 | 5.114 | 5.430 | 55.03 | 69.5 |
| 1.1 | -7.21 | -5.70 | -2.42 | 43.27 | 57.09 | 47.67 | 4.717 | 5.231 | 58.32 | 68.5 |
| 1.2 | -5.48 | -8.66 | -3.65 | 38.94 | 50.30 | 41.78 | 4.367 | 5.000 | 60.82 | 67.4 |
| 1.3 | -4.56 | -9.53 | -3.79 | 35.90 | 43.62 | 36.68 | 4.076 | 4.751 | 62.60 | 66.1 |
| 1.4 | -4.05 | -8.74 | -3.15 | 33.13 | 38.16 | 32.40 | 3.850 | 4.488 | 63.68 | 64.6 |
| 1.5 | -3.35 | -7.29 | -1.83 | 30.65 | 34.36 | 29.11 | 3.707 | 4.231 | 64.33 | 62.9 |
| 1.6 | -2.49 | -6.02 | -0.22 | 28.88 | 31.88 | 27.06 | 3.640 | 4.021 | 65.20 | 61.3 |
| 1.7 | -1.95 | -5.17 | 1.03 | 27.85 | 30.14 | 26.20 | 3.613 | 3.884 | 66.92 | 60.2 |
| 1.8 | -2.01 | -4.72 | 1.45 | 27.11 | 28.84 | 25.97 | 3.578 | 3.816 | 69.62 | 59.7 |
| 1.9 | -2.48 | -4.63 | 1.11 | 26.18 | 27.75 | 25.62 | 3.507 | 3.781 | 72.82 | 59.5 |
| 2.0 | -2.96 | -4.79 | 0.64 | 25.02 | 26.71 | 24.86 | 3.411 | 3.742 | 75.86 | 59.2 |
| 2.1 | -3.34 | -5.16 | 0.45 | 23.80 | 25.73 | 24.04 | 3.316 | 3.698 | 78.72 | 59.0 |
| 2.2 | -3.62 | -5.83 | 0.31 | 22.55 | 24.59 | 23.62 | 3.220 | 3.663 | 81.67 | 58.8 |
| 2.3 | -3.74 | -6.47 | -0.26 | 21.34 | 22.92 | 23.41 | 3.110 | 3.627 | 84.56 | 58.7 |
| 2.4 | -3.76 | -6.48 | -1.22 | 20.26 | 21.00 | 22.90 | 2.992 | 3.574 | 86.93 | 58.5 |
| 2.5 | -3.72 | -5.86 | -2.10 | 19.28 | 19.46 | 21.92 | 2.889 | 3.499 | 88.66 | 57.9 |
| 2.6 | -3.58 | -5.12 | -2.64 | 18.41 | 18.60 | 20.78 | 2.815 | 3.421 | 90.15 | 57.2 |
| 2.7 | -3.41 | -4.68 | -2.93 | 17.79 | 18.24 | 19.70 | 2.763 | 3.363 | 92.02 | 56.6 |
| 2.8 | -3.44 | -4.72 | -3.06 | 17.34 | 17.99 | 18.72 | 2.707 | 3.327 | 94.43 | 56.4 |
| 2.9 | -3.67 | -5.02 | -3.05 | 16.78 | 17.50 | 17.87 | 2.637 | 3.296 | 96.89 | 56.2 |
| 3.0 | -3.80 | -5.25 | -2.95 | 16.02 | 16.80 | 17.20 | 2.564 | 3.252 | 98.87 | 56.0 |
| 3.1 | -3.67 | -5.36 | -2.87 | 15.32 | 16.11 | 16.77 | 2.508 | 3.203 | 100.63 | 55.6 |
| 3.2 | -3.48 | -5.47 | -2.97 | 14.94 | 15.48 | 16.50 | 2.466 | 3.171 | 102.85 | 55.4 |
| 3.3 | -3.52 | -5.62 | -3.27 | 14.74 | 14.82 | 16.21 | 2.416 | 3.158 | 105.63 | 55.4 |
| 3.4 | -3.80 | -5.73 | -3.69 | 14.49 | 14.09 | 15.78 | 2.348 | 3.149 | 108.52 | 55.6 |
| 3.5 | -4.16 | -5.72 | -4.09 | 14.05 | 13.32 | 15.18 | 2.266 | 3.129 | 111.01 | 55.8 |
| 3.6 | -4.48 | -5.56 | -4.33 | 13.45 | 12.63 | 14.46 | 2.185 | 3.093 | 112.85 | 55.7 |
| 3.7 | -4.68 | -5.36 | -4.40 | 12.76 | 12.12 | 13.79 | 2.115 | 3.048 | 114.29 | 55.5 |
| 3.8 | -4.75 | -5.27 | -4.39 | 12.05 | 11.74 | 13.24 | 2.054 | 3.004 | 115.69 | 55.3 |
| 3.9 | -4.67 | -5.30 | -4.39 | 11.37 | 11.29 | 12.82 | 1.997 | 2.962 | 117.08 | 55.1 |
| 4.0 | -4.49 | -5.28 | -4.49 | 10.81 | 10.75 | 12.45 | 1.942 | 2.919 | 118.35 | 54.8 |
| 4.1 | -4.29 | -5.14 | -4.65 | 10.37 | 10.23 | 12.04 | 1.892 | 2.876 | 119.52 | 54.6 |
| 4.2 | -4.12 | -4.95 | -4.80 | 10.01 | 9.84 | 11.54 | 1.845 | 2.834 | 120.64 | 54.2 |
| 4.3 | -3.98 | -4.83 | -4.85 | 9.69 | 9.53 | 11.01 | 1.803 | 2.793 | 121.74 | 53.9 |
| 4.4 | -3.83 | -4.80 | -4.81 | 9.40 | 9.20 | 10.56 | 1.764 | 2.755 | 122.88 | 53.7 |
| 4.5 | -3.70 | -4.76 | -4.82 | 9.18 | 8.81 | 10.20 | 1.727 | 2.721 | 124.11 | 53.5 |
| 4.6 | -3.61 | -4.65 | -4.90 | 9.02 | 8.39 | 9.83 | 1.688 | 2.690 | 125.42 | 53.3 |
| 4.7 | -3.61 | -4.48 | -4.96 | 8.86 | 8.01 | 9.37 | 1.646 | 2.657 | 126.59 | 53.2 |
| 4.8 | -3.64 | -4.27 | -4.95 | 8.64 | 7.68 | 8.90 | 1.605 | 2.620 | 127.44 | 53.0 |
| 4.9 | -3.64 | -4.06 | -4.88 | 8.40 | 7.44 | 8.47 | 1.570 | 2.580 | 128.13 | 52.6 |
| 5.0 | -3.61 | -3.87 | -4.80 | 8.17 | 7.25 | 8.07 | 1.540 | 2.542 | 128.82 | 52.3 |
| 5.1 | -3.56 | -3.71 | -4.68 | 7.97 | 7.08 | 7.68 | 1.513 | 2.504 | 129.45 | 51.9 |
| 5.2 | -3.53 | -3.55 | -4.53 | 7.82 | 6.94 | 7.34 | 1.492 | 2.469 | 130.11 | 51.5 |
| 5.3 | -3.57 | -3.42 | -4.36 | 7.70 | 6.85 | 7.05 | 1.475 | 2.441 | 131.12 | 51.2 |
| 5.4 | -3.66 | -3.35 | -4.20 | 7.51 | 6.80 | 6.81 | 1.455 | 2.420 | 132.43 | 51.1 |
| 5.5 | -3.72 | -3.34 | -4.05 | 7.25 | 6.72 | 6.60 | 1.430 | 2.398 | 133.66 | 50.9 |
| 5.6 | -3.69 | -3.35 | -3.93 | 7.00 | 6.60 | 6.44 | 1.406 | 2.374 | 134.74 | 50.8 |
| 5.7 | -3.66 | -3.34 | -3.84 | 6.81 | 6.46 | 6.29 | 1.386 | 2.352 | 135.88 | 50.6 |
| 5.8 | -3.65 | -3.33 | -3.77 | 6.65 | 6.34 | 6.13 | 1.365 | 2.334 | 137.18 | 50.6 |
| 5.9 | -3.67 | -3.33 | -3.68 | 6.50 | 6.20 | 5.97 | 1.343 | 2.317 | 138.53 | 50.5 |
| 6.0 | -3.72 | -3.32 | -3.60 | 6.32 | 6.07 | 5.86 | 1.322 | 2.301 | 139.95 | 50.5 |
| 6.1 | -3.77 | -3.32 | -3.58 | 6.10 | 5.95 | 5.79 | 1.299 | 2.289 | 141.52 | 50.6 |
| 6.2 | -3.78 | -3.33 | -3.61 | 5.88 | 5.84 | 5.68 | 1.273 | 2.279 | 143.19 | 50.8 |
| 6.3 | -3.77 | -3.38 | -3.67 | 5.67 | 5.72 | 5.53 | 1.242 | 2.269 | 144.91 | 51.2 |
| 6.4 | -3.78 | -3.45 | -3.71 | 5.46 | 5.55 | 5.32 | 1.206 | 2.258 | 146.47 | 51.6 |
| 6.5 | -3.77 | -3.47 | -3.72 | 5.24 | 5.34 | 5.08 | 1.165 | 2.239 | 147.48 | 52.0 |
| 6.6 | -3.74 | -3.45 | -3.66 | 5.01 | 5.14 | 4.83 | 1.129 | 2.211 | 147.92 | 52.1 |
| 6.7 | -3.69 | -3.42 | -3.56 | 4.80 | 4.98 | 4.62 | 1.099 | 2.183 | 148.21 | 52.1 |
| 6.8 | -3.63 | -3.40 | -3.45 | 4.59 | 4.82 | 4.47 | 1.073 | 2.155 | 148.55 | 52.0 |
| 6.9 | -3.55 | -3.38 | -3.36 | 4.39 | 4.65 | 4.34 | 1.048 | 2.128 | 148.85 | 52.0 |
| 7.0 | -3.45 | -3.34 | -3.29 | 4.22 | 4.48 | 4.23 | 1.026 | 2.101 | 149.05 | 51.8 |
| 7.1 | -3.34 | -3.30 | -3.24 | 4.09 | 4.33 | 4.13 | 1.007 | 2.075 | 149.32 | 51.7 |
| 7.2 | -3.26 | -3.25 | -3.20 | 4.00 | 4.18 | 4.02 | 0.990 | 2.053 | 149.83 | 51.6 |
| 7.3 | -3.22 | -3.19 | -3.17 | 3.91 | 4.05 | 3.91 | 0.972 | 2.035 | 150.54 | 51.6 |
| 7.4 | -3.21 | -3.14 | -3.14 | 3.80 | 3.94 | 3.79 | 0.952 | 2.018 | 151.33 | 51.7 |
| 7.5 | -3.20 | -3.11 | -3.11 | 3.67 | 3.83 | 3.67 | 0.930 | 2.001 | 152.13 | 51.9 |
| 7.6 | -3.18 | -3.09 | -3.08 | 3.51 | 3.71 | 3.54 | 0.904 | 1.984 | 152.81 | 52.2 |
| 7.7 | -3.13 | -3.06 | -3.05 | 3.35 | 3.58 | 3.40 | 0.877 | 1.963 | 153.17 | 52.4 |
| 7.8 | -3.06 | -3.03 | -3.01 | 3.20 | 3.45 | 3.27 | 0.852 | 1.938 | 153.23 | 52.6 |
| 7.9 | -2.97 | -2.99 | -2.95 | 3.07 | 3.33 | 3.13 | 0.830 | 1.913 | 153.19 | 52.6 |
| 8.0 | -2.90 | -2.95 | -2.89 | 2.97 | 3.20 | 3.00 | 0.809 | 1.888 | 153.12 | 52.7 |
| 8.1 | -2.84 | -2.90 | -2.82 | 2.87 | 3.08 | 2.87 | 0.789 | 1.863 | 152.98 | 52.7 |
| 8.2 | -2.78 | -2.84 | -2.73 | 2.76 | 2.96 | 2.76 | 0.769 | 1.838 | 152.73 | 52.7 |
| 8.3 | -2.73 | -2.79 | -2.64 | 2.65 | 2.85 | 2.68 | 0.752 | 1.812 | 152.45 | 52.7 |
| 8.4 | -2.65 | -2.73 | -2.58 | 2.53 | 2.74 | 2.61 | 0.735 | 1.787 | 152.16 | 52.6 |
| 8.5 | -2.56 | -2.67 | -2.53 | 2.42 | 2.63 | 2.53 | 0.718 | 1.762 | 151.76 | 52.6 |
| 8.6 | -2.46 | -2.60 | -2.48 | 2.34 | 2.53 | 2.44 | 0.703 | 1.735 | 151.20 | 52.4 |
| 8.7 | -2.38 | -2.53 | -2.42 | 2.29 | 2.44 | 2.35 | 0.691 | 1.708 | 150.64 | 52.2 |
| 8.8 | -2.32 | -2.46 | -2.35 | 2.25 | 2.36 | 2.27 | 0.680 | 1.685 | 150.27 | 51.9 |
| 8.9 | -2.27 | -2.40 | -2.28 | 2.20 | 2.28 | 2.19 | 0.668 | 1.662 | 149.97 | 51.8 |
| 9.0 | -2.23 | -2.33 | -2.21 | 2.13 | 2.20 | 2.12 | 0.657 | 1.640 | 149.56 | 51.6 |
| 9.1 | -2.19 | -2.27 | -2.14 | 2.06 | 2.13 | 2.07 | 0.646 | 1.617 | 149.11 | 51.4 |
| 9.2 | -2.14 | -2.20 | -2.08 | 1.99 | 2.06 | 2.04 | 0.637 | 1.595 | 148.72 | 51.2 |
| 9.3 | -2.09 | -2.13 | -2.04 | 1.92 | 2.01 | 1.99 | 0.627 | 1.574 | 148.40 | 51.1 |
| 9.4 | -2.03 | -2.07 | -2.01 | 1.86 | 1.97 | 1.93 | 0.617 | 1.554 | 148.09 | 50.9 |
| 9.5 | -1.98 | -2.02 | -1.96 | 1.79 | 1.92 | 1.87 | 0.607 | 1.534 | 147.74 | 50.8 |
| 9.6 | -1.92 | -1.98 | -1.91 | 1.73 | 1.88 | 1.81 | 0.596 | 1.514 | 147.31 | 50.7 |
| 9.7 | -1.86 | -1.94 | -1.86 | 1.67 | 1.82 | 1.76 | 0.587 | 1.493 | 146.82 | 50.6 |
| 9.8 | -1.80 | -1.90 | -1.81 | 1.63 | 1.77 | 1.71 | 0.577 | 1.473 | 146.33 | 50.4 |
| 9.9 | -1.74 | -1.86 | -1.77 | 1.59 | 1.71 | 1.66 | 0.568 | 1.453 | 145.81 | 50.3 |
| 10.0 | -1.70 | -1.81 | -1.72 | 1.55 | 1.65 | 1.61 | 0.559 | 1.433 | 145.25 | 50.1 |
| 10.1 | -1.66 | -1.75 | -1.67 | 1.50 | 1.60 | 1.56 | 0.550 | 1.413 | 144.66 | 50.0 |
| 10.2 | -1.61 | -1.71 | -1.62 | 1.45 | 1.55 | 1.52 | 0.541 | 1.392 | 143.96 | 49.9 |
| 10.5 | -1.44 | -1.54 | -1.49 | 1.31 | 1.43 | 1.40 | 0.521 | 1.327 | 141.21 | 48.9 |
| 11.0 | -1.21 | -1.37 | -1.29 | 1.22 | 1.29 | 1.24 | 0.503 | 1.241 | 138.39 | 47.0 |
| 11.5 | -1.05 | -1.19 | -1.10 | 1.11 | 1.15 | 1.10 | 0.482 | 1.160 | 135.22 | 45.6 |
| 12.0 | -0.91 | -1.05 | -0.92 | 1.00 | 0.99 | 0.99 | 0.458 | 1.081 | 131.54 | 44.4 |
| 12.5 | -0.78 | -0.87 | -0.80 | 0.89 | 0.87 | 0.89 | 0.440 | 1.005 | 127.35 | 42.9 |
| 13.0 | -0.66 | -0.72 | -0.67 | 0.79 | 0.77 | 0.81 | 0.426 | 0.930 | 122.47 | 41.2 |
| 13.5 | -0.52 | -0.58 | -0.54 | 0.70 | 0.72 | 0.71 | 0.417 | 0.850 | 116.27 | 38.9 |
| 14.0 | -0.39 | -0.47 | -0.41 | 0.64 | 0.65 | 0.66 | 0.419 | 0.775 | 109.95 | 35.9 |
| 14.5 | -0.29 | -0.37 | -0.32 | 0.58 | 0.60 | 0.61 | 0.419 | 0.710 | 104.34 | 33.4 |
| 15.0 | -0.18 | -0.26 | -0.22 | 0.53 | 0.52 | 0.54 | 0.418 | 0.630 | 95.83 | 30.6 |
| 15.5 | -0.07 | -0.14 | -0.10 | 0.49 | 0.48 | 0.50 | 0.445 | 0.549 | 86.22 | 25.5 |
| 16.0 | 0.04 | -0.03 | 0.00 | 0.47 | 0.46 | 0.48 | 0.485 | 0.485 | 78.64 | 20.6 |
| 16.5 | 0.14 | 0.08 | 0.09 | 0.45 | 0.43 | 0.45 | 0.529 | 0.420 | 70.24 | 15.9 |
| 17.0 | 0.27 | 0.20 | 0.23 | 0.45 | 0.46 | 0.46 | 0.611 | 0.373 | 64.23 | 10.7 |
| 17.5 | 0.37 | 0.28 | 0.29 | 0.59 | 0.54 | 0.56 | 0.692 | 0.407 | 72.19 | 8.7 |
| 18.0 | 0.32 | 0.26 | 0.28 | 0.60 | 0.58 | 0.56 | 0.683 | 0.423 | 77.09 | 9.3 |
| 18.5 | 0.36 | 0.28 | 0.34 | 0.60 | 0.56 | 0.57 | 0.703 | 0.410 | 76.84 | 8.4 |
| 19.0 | 0.44 | 0.33 | 0.43 | 0.63 | 0.61 | 0.63 | 0.756 | 0.414 | 79.70 | 7.2 |
| 19.5 | 0.36 | 0.34 | 0.35 | 0.77 | 0.66 | 0.76 | 0.761 | 0.479 | 94.64 | 8.6 |
| 20.0 | 0.38 | 0.33 | 0.25 | 0.75 | 0.66 | 0.70 | 0.738 | 0.476 | 96.43 | 9.2 |

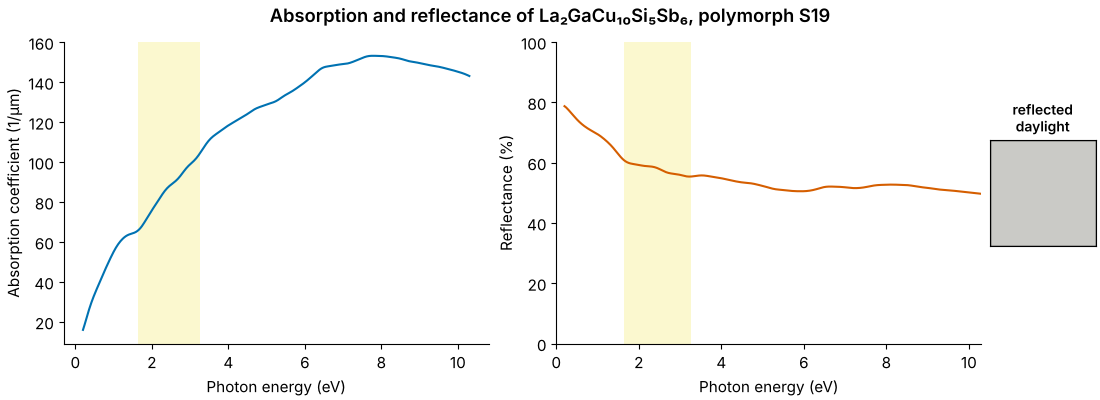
The absorption coefficient of the mean permittivity (left), and the reflectance face on as a mean over polarisations, smoothed by 0.05 eV (middle). Yellow marks the visible range. The square is the colour of reflected daylight.

Reflected daylight has the CIELAB coordinates L* 81, a* 0, b* 2, which is light grey.

#### Energy loss and films

A fast electron loses energy in proportion to −Im(1/ε), which peaks at a plasmon, where ε₁ passes through zero. A peak at which ε₁ stays far from zero comes from transitions between bands, and the main plasmon can lie above the range shown. Local fields, which are left out, move such peaks.

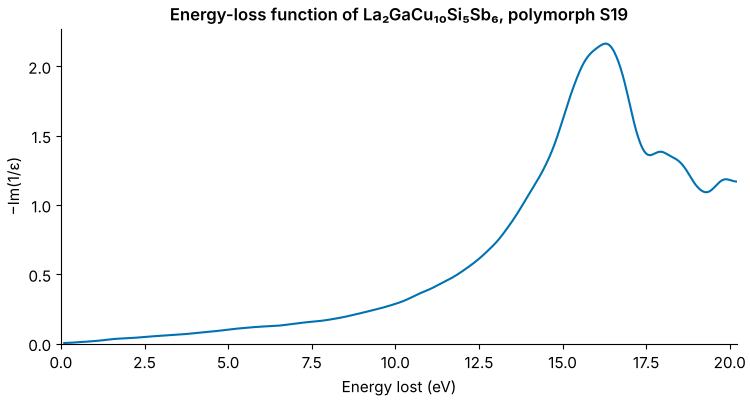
The loss function of the mean permittivity, as fast electrons would see it at small angles, smoothed by 0.1 eV.

| Peak (eV) | −Im(1/ε) | ε₁ there | ε₂ there |
| --- | --- | --- | --- |
| 16.28 | 2.16 | 0.05 | 0.45 |

A free-standing film of thickness d passes the share |(1 − r²) e^(iδ) / (1 − r² e^(2iδ))|² of the light, with r = (√ε − 1)/(√ε + 1) and δ = 2π √ε d/λ. The table gives it in %, for the mean permittivity.

| Wavelength (nm) | 5 nm | 20 nm | 50 nm |
| --- | --- | --- | --- |
| 193 | 44.1 | 5.3 | 0.1 |
| 248 | 42.0 | 6.0 | 0.1 |
| 355 | 36.4 | 5.7 | 0.2 |
| 405 | 36.8 | 6.3 | 0.3 |
| 486 | 36.8 | 6.7 | 0.5 |
| 589 | 36.4 | 7.0 | 0.7 |
| 656 | 37.2 | 7.5 | 0.9 |
| 1064 | 35.6 | 7.0 | 1.1 |
| 1550 | 34.5 | 6.9 | 1.4 |
| 2500 | 36.5 | 7.6 | 1.8 |

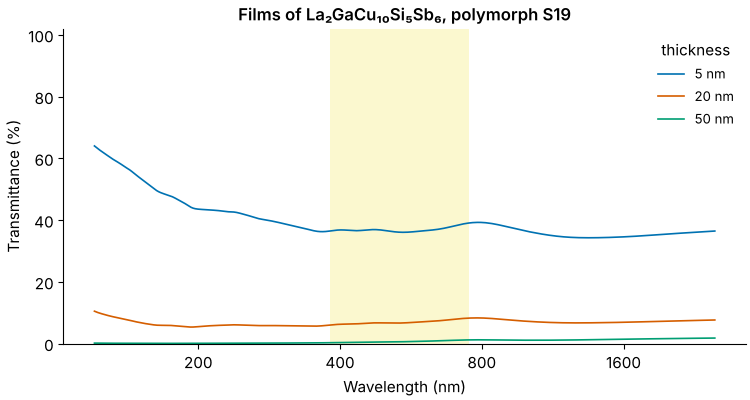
The transmittance of free-standing films of fine grains. Yellow marks the visible range.

#### Error bars

Each value was found again on each mesh alone. Its error bar is their standard deviation. The meshes are close to each other, and all have the same count along a₃, so that covers only part of the sampling's error, and not the smearing, the functional or the assumed damping. Every mesh has the carriers' plasma energies, whose own error is left out.

|  | Value | 7×5×2 | 8×5×2 | 8×6×2 | ± |
| --- | --- | --- | --- | --- | --- |
| Plasma edge along y, where ε₁ first rises through zero (eV) | 0.23 | 0.29 | 0.24 | 0.22 | 0.04 |
| Reflectance at 193 nm (%) | 51.7 | 51.5 | 51.7 | 51.9 | 0.2 |
| Reflectance at 450 nm (%) | 56.5 | 56.1 | 56.4 | 57.0 | 0.5 |
| Reflectance at 589 nm (%) | 59.0 | 59.2 | 58.8 | 58.9 | 0.2 |
| Reflectance at 1550 nm (%) | 71.0 | 71.3 | 71.1 | 70.7 | 0.3 |

#### Limits

n, k, α, the loss function and the films use the plain mean of ε, which is rough wherever ε₁ has unlike signs along the axes.



Further known sources of error: the limited number of empty bands.

## Fermi surface and conduction of La2GaCu10Si5Sb6 (S19)

The bands are VASP's, in r²SCAN, with a Hubbard U where the polymorph has one.

The values are those of state S19, which stands for the polymorph.

The cell, in Å, is the one relaxed in r²SCAN+rVV10, with 24 atoms. Tensors are in its Cartesian frame.

```
    0.0000    -4.1459     0.0000
   -5.8096     2.0730     0.0000
    1.2624     0.0000   -18.1453
```

The density was found in r²SCAN without spin polarisation or U, in VASP, with plane waves to 500 eV on an 8×8×2 mesh. The density didn't settle in the first tries, of 100 and 41 steps, which the time below includes. The energy was then minimised directly in 206 steps, and the iterations shown are a restart from those orbitals. The levels were then calculated on an 18×18×4 mesh, at 353 distinct points, and BoltzTraP2's Fourier series carried them to a 125×99×27 one. All that took 7104 s on 60 CPUs (AMD EPYC). These are the levels of the 8 bands that come nearest to the Fermi level, in eV from VASP's value of it, at the 120 points where one is nearest.

| k | Band 123 | Band 124 | Band 125 | Band 126 | Band 127 | Band 128 | Band 129 | Band 130 |
| --- | --- | --- | --- | --- | --- | --- | --- | --- |
| (0.389, 0.5, 0.25) | −1.652 | −1.451 | −1.262 | −1.112 | −0.812 | −0.380 | 0.000 | 0.439 |
| (0.111, 0.111, 0.5) | −0.776 | −0.670 | −0.544 | −0.341 | −0.172 | 0.000 | 0.372 | 0.667 |
| (0, 0.222, 0.5) | −0.557 | −0.539 | −0.171 | −0.008 | 0.000 | 0.311 | 0.364 | 0.484 |
| (0.111, 0, 0) | −1.014 | −0.820 | −0.650 | −0.397 | −0.217 | −0.001 | 0.280 | 0.547 |
| (0.444, 0.111, 0.25) | −1.734 | −1.586 | −1.303 | −1.097 | −0.668 | −0.465 | −0.002 | 0.330 |
| (0.056, 0.444, 0.25) | −0.477 | −0.309 | −0.203 | 0.002 | 0.241 | 0.387 | 0.493 | 0.576 |
| (0.222, −0.444, 0.25) | −1.121 | −0.792 | −0.598 | −0.535 | −0.320 | 0.002 | 0.241 | 0.530 |
| (0, −0.333, 0.25) | −0.468 | −0.268 | −0.115 | 0.003 | 0.206 | 0.278 | 0.437 | 0.602 |
| (0, 0.167, 0.5) | −0.593 | −0.579 | −0.378 | −0.117 | −0.003 | 0.333 | 0.357 | 0.458 |
| (0.333, 0.111, 0) | −1.546 | −1.367 | −1.122 | −0.899 | −0.594 | −0.313 | −0.004 | 0.391 |
| (0, 0.278, 0.25) | −0.445 | −0.399 | −0.134 | −0.004 | 0.201 | 0.261 | 0.396 | 0.565 |
| (0.389, 0.222, 0.5) | −1.552 | −1.478 | −1.135 | −0.919 | −0.650 | −0.317 | −0.004 | 0.377 |
| (0.5, 0.056, 0) | −1.782 | −1.560 | −1.457 | −1.188 | −0.872 | −0.472 | 0.005 | 0.320 |
| (0.111, 0.111, 0) | −0.910 | −0.875 | −0.473 | −0.294 | −0.006 | 0.045 | 0.409 | 0.717 |
| (0.056, 0.222, 0.5) | −0.725 | −0.463 | −0.185 | −0.006 | 0.123 | 0.197 | 0.449 | 0.579 |
| (0.333, 0.278, 0.25) | −1.373 | −1.279 | −0.939 | −0.764 | −0.431 | −0.293 | 0.007 | 0.354 |
| (0.056, −0.278, 0.25) | −0.590 | −0.416 | −0.170 | −0.007 | 0.174 | 0.325 | 0.400 | 0.571 |
| (0.222, 0.167, 0) | −0.989 | −0.952 | −0.718 | −0.571 | −0.520 | −0.008 | 0.320 | 0.622 |
| (0.389, 0.056, 0.25) | −1.690 | −1.403 | −1.282 | −1.098 | −0.702 | −0.343 | 0.008 | 0.266 |
| (0.389, 0.167, 0.25) | −1.649 | −1.496 | −1.138 | −0.967 | −0.591 | −0.404 | 0.008 | 0.419 |
| (0.444, 0, 0.5) | −1.836 | −1.475 | −1.328 | −1.222 | −0.813 | −0.389 | 0.008 | 0.254 |
| (0.056, 0.333, 0.5) | −0.577 | −0.399 | −0.147 | 0.008 | 0.164 | 0.301 | 0.480 | 0.603 |
| (0.056, 0.056, 0) | −0.800 | −0.607 | −0.438 | −0.182 | 0.009 | 0.198 | 0.319 | 0.375 |
| (0, −0.111, 0.25) | −0.744 | −0.689 | −0.317 | −0.230 | 0.009 | 0.237 | 0.330 | 0.598 |
| (0.056, −0.111, 0.25) | −0.865 | −0.638 | −0.534 | −0.239 | −0.009 | 0.260 | 0.349 | 0.523 |
| (0.444, 0.111, 0.5) | −1.803 | −1.497 | −1.227 | −1.157 | −0.796 | −0.358 | 0.009 | 0.302 |
| (0.333, 0.278, 0.5) | −1.343 | −1.203 | −0.940 | −0.739 | −0.550 | −0.373 | 0.009 | 0.358 |
| (0, 0.389, 0.5) | −0.361 | −0.355 | −0.215 | −0.009 | 0.228 | 0.355 | 0.470 | 0.605 |
| (0, 0.167, 0) | −0.602 | −0.393 | −0.270 | −0.011 | 0.048 | 0.180 | 0.297 | 0.478 |
| (0.167, 0.167, 0) | −0.882 | −0.765 | −0.588 | −0.464 | −0.194 | 0.011 | 0.490 | 0.759 |
| (0.222, 0.389, 0) | −0.856 | −0.817 | −0.661 | −0.514 | −0.178 | −0.011 | 0.190 | 0.381 |
| (0.056, 0.278, 0.25) | −0.588 | −0.363 | −0.251 | −0.011 | 0.179 | 0.351 | 0.518 | 0.654 |
| (0.167, −0.444, 0.25) | −0.789 | −0.611 | −0.416 | −0.231 | −0.011 | 0.173 | 0.319 | 0.538 |
| (0, 0.278, 0) | −0.510 | −0.317 | −0.083 | 0.013 | 0.167 | 0.244 | 0.484 | 0.564 |
| (0.222, 0.5, 0.25) | −1.020 | −0.764 | −0.611 | −0.442 | −0.249 | −0.013 | 0.140 | 0.521 |
| (0.056, 0.167, 0.25) | −0.695 | −0.509 | −0.300 | −0.030 | −0.014 | 0.168 | 0.372 | 0.526 |
| (0.056, 0.222, 0) | −0.699 | −0.484 | −0.178 | 0.015 | 0.134 | 0.346 | 0.480 | 0.595 |
| (0.333, 0.5, 0.25) | −1.472 | −1.335 | −1.090 | −0.966 | −0.583 | −0.290 | −0.015 | 0.548 |
| (0.167, 0.111, 0.5) | −1.026 | −0.750 | −0.637 | −0.526 | −0.458 | −0.015 | 0.282 | 0.577 |
| (0.111, 0.389, 0.25) | −0.675 | −0.518 | −0.220 | −0.016 | 0.024 | 0.306 | 0.392 | 0.547 |
| (0.111, 0.444, 0.5) | −0.607 | −0.463 | −0.269 | −0.017 | 0.025 | 0.226 | 0.405 | 0.448 |
| (0.5, 0.056, 0.25) | −1.789 | −1.609 | −1.398 | −1.164 | −0.782 | −0.503 | −0.018 | 0.310 |
| (0.389, 0.056, 0.5) | −1.720 | −1.421 | −1.267 | −1.149 | −0.847 | −0.397 | −0.018 | 0.409 |
| (0.222, 0.222, 0) | −0.982 | −0.937 | −0.587 | −0.478 | −0.337 | −0.019 | 0.240 | 0.627 |
| (0.333, 0.167, 0) | −1.520 | −1.389 | −1.070 | −0.846 | −0.469 | −0.301 | 0.020 | 0.414 |
| (0.056, 0.389, 0) | −0.536 | −0.332 | −0.195 | −0.020 | 0.262 | 0.355 | 0.519 | 0.669 |
| (0, 0.056, 0) | −0.524 | −0.506 | −0.391 | −0.142 | −0.044 | −0.021 | 0.264 | 0.413 |
| (0, 0.111, 0) | −0.542 | −0.488 | −0.397 | −0.082 | 0.021 | 0.154 | 0.232 | 0.419 |
| (0.5, 0.111, 0.5) | −1.814 | −1.631 | −1.333 | −1.225 | −0.773 | −0.245 | 0.021 | 0.193 |
| (0.056, 0.444, 0) | −0.487 | −0.354 | −0.136 | 0.022 | 0.157 | 0.379 | 0.530 | 0.611 |
| (0, 0.5, 0) | −0.463 | −0.323 | −0.022 | 0.091 | 0.286 | 0.375 | 0.486 | 0.712 |
| (0.444, 0.056, 0.25) | −1.763 | −1.478 | −1.339 | −1.106 | −0.762 | −0.438 | 0.022 | 0.317 |
| (0, 0.111, 0.5) | −0.665 | −0.611 | −0.481 | −0.193 | −0.022 | 0.285 | 0.330 | 0.502 |
| (0.444, 0.167, 0.5) | −1.737 | −1.608 | −1.269 | −1.108 | −0.713 | −0.254 | −0.022 | 0.292 |
| (0.111, 0.444, 0) | −0.430 | −0.408 | −0.355 | −0.166 | 0.023 | 0.228 | 0.441 | 0.518 |
| (0.389, 0.111, 0.25) | −1.683 | −1.433 | −1.204 | −1.007 | −0.667 | −0.395 | 0.023 | 0.374 |
| (0, 0, 0.25) | −0.715 | −0.602 | −0.233 | −0.222 | −0.057 | −0.024 | 0.214 | 0.589 |
| (0.056, 0.222, 0.25) | −0.639 | −0.421 | −0.321 | −0.024 | 0.086 | 0.308 | 0.487 | 0.591 |
| (−0.111, 0.056, 0) | −0.980 | −0.874 | −0.671 | −0.344 | −0.282 | −0.025 | 0.260 | 0.516 |
| (0.056, 0.167, 0) | −0.781 | −0.618 | −0.193 | −0.025 | 0.093 | 0.260 | 0.463 | 0.506 |
| (0.444, 0, 0.25) | −1.773 | −1.462 | −1.353 | −1.168 | −0.804 | −0.349 | 0.025 | 0.200 |
| (−0.444, 0.056, 0.25) | −1.797 | −1.639 | −1.376 | −1.305 | −0.853 | −0.488 | 0.025 | 0.357 |
| (0.111, 0.333, 0.25) | −0.668 | −0.443 | −0.289 | −0.025 | 0.081 | 0.317 | 0.450 | 0.592 |
| (0.056, 0.5, 0.25) | −0.445 | −0.363 | −0.133 | −0.025 | 0.154 | 0.339 | 0.525 | 0.580 |
| (0.111, −0.167, 0.25) | −0.993 | −0.905 | −0.549 | −0.403 | −0.241 | 0.025 | 0.343 | 0.679 |
| (0.389, 0.278, 0.5) | −1.517 | −1.367 | −1.207 | −0.914 | −0.502 | −0.294 | −0.025 | 0.366 |
| (0.056, 0.333, 0) | −0.568 | −0.310 | −0.149 | −0.027 | 0.239 | 0.341 | 0.559 | 0.649 |
| (0.111, 0.389, 0.5) | −0.598 | −0.520 | −0.245 | −0.027 | 0.102 | 0.171 | 0.421 | 0.496 |
| (0.333, 0.333, 0.25) | −1.321 | −1.189 | −1.057 | −0.804 | −0.386 | −0.233 | −0.028 | 0.362 |
| (0.111, 0.056, 0) | −0.988 | −0.836 | −0.566 | −0.389 | −0.125 | 0.029 | 0.341 | 0.627 |
| (0.111, 0.222, 0) | −0.829 | −0.552 | −0.367 | −0.029 | 0.052 | 0.305 | 0.450 | 0.741 |
| (0.056, 0.278, 0) | −0.581 | −0.365 | −0.183 | 0.029 | 0.214 | 0.362 | 0.506 | 0.653 |
| (0.167, 0.389, 0.5) | −0.784 | −0.614 | −0.402 | −0.210 | −0.029 | 0.096 | 0.167 | 0.447 |
| (0.389, 0.111, 0) | −1.661 | −1.530 | −1.257 | −1.009 | −0.639 | −0.432 | 0.031 | 0.332 |
| (−0.444, 0.056, 0.5) | −1.832 | −1.600 | −1.357 | −1.243 | −0.826 | −0.318 | 0.031 | 0.256 |
| (0.167, 0.333, 0.5) | −0.774 | −0.643 | −0.445 | −0.172 | −0.031 | 0.159 | 0.278 | 0.487 |
| (0.056, 0.111, 0.25) | −0.778 | −0.502 | −0.330 | −0.094 | −0.032 | 0.081 | 0.208 | 0.447 |
| (0.333, −0.444, 0.25) | −1.583 | −1.329 | −1.114 | −0.976 | −0.687 | −0.388 | −0.032 | 0.563 |
| (0.111, −0.389, 0.25) | −0.661 | −0.442 | −0.261 | −0.032 | 0.146 | 0.299 | 0.415 | 0.570 |
| (0.056, 0.056, 0.5) | −0.814 | −0.579 | −0.484 | −0.351 | −0.033 | 0.154 | 0.284 | 0.464 |
| (0.333, 0.111, 0.5) | −1.501 | −1.318 | −1.129 | −0.999 | −0.777 | −0.385 | 0.033 | 0.491 |
| (0.111, 0.167, 0) | −0.900 | −0.718 | −0.412 | −0.162 | 0.034 | 0.168 | 0.448 | 0.764 |
| (0, 0.056, 0.25) | −0.592 | −0.566 | −0.247 | −0.217 | −0.058 | 0.034 | 0.188 | 0.463 |
| (0.111, 0.167, 0.25) | −0.802 | −0.626 | −0.472 | −0.285 | −0.034 | 0.181 | 0.444 | 0.641 |
| (0.056, 0.389, 0.5) | −0.522 | −0.340 | −0.235 | 0.034 | 0.122 | 0.355 | 0.485 | 0.577 |
| (0.444, 0, 0) | −1.761 | −1.551 | −1.407 | −1.105 | −0.891 | −0.484 | −0.035 | 0.319 |
| (0.389, 0.222, 0.25) | −1.568 | −1.478 | −1.115 | −0.989 | −0.491 | −0.382 | 0.035 | 0.367 |
| (0.222, 0.444, 0.25) | −0.910 | −0.704 | −0.627 | −0.486 | −0.277 | −0.035 | 0.184 | 0.381 |
| (0.222, −0.389, 0.25) | −1.152 | −0.786 | −0.708 | −0.637 | −0.487 | 0.035 | 0.308 | 0.518 |
| (0.389, 0.056, 0) | −1.690 | −1.498 | −1.287 | −1.005 | −0.768 | −0.437 | −0.037 | 0.329 |
| (0, −0.056, 0.25) | −0.792 | −0.620 | −0.323 | −0.231 | −0.037 | 0.092 | 0.275 | 0.645 |
| (−0.444, 0.056, 0) | −1.753 | −1.569 | −1.401 | −1.224 | −0.876 | −0.488 | 0.038 | 0.316 |
| (0.444, 0.5, 0.25) | −1.803 | −1.474 | −1.384 | −1.158 | −0.925 | −0.440 | 0.038 | 0.338 |
| (0.056, −0.389, 0.25) | −0.461 | −0.305 | −0.240 | −0.038 | 0.187 | 0.346 | 0.516 | 0.591 |
| (0.111, 0.278, 0) | −0.690 | −0.516 | −0.237 | −0.039 | 0.112 | 0.315 | 0.469 | 0.649 |
| (0.111, 0.333, 0) | −0.621 | −0.522 | −0.203 | −0.078 | 0.039 | 0.369 | 0.477 | 0.564 |
| (−0.389, 0, 0.25) | −1.746 | −1.540 | −1.301 | −1.222 | −0.900 | −0.490 | 0.039 | 0.400 |
| (0.5, 0.056, 0.5) | −1.852 | −1.513 | −1.309 | −1.229 | −0.779 | −0.373 | 0.039 | 0.191 |
| (0.111, 0.167, 0.5) | −0.777 | −0.537 | −0.463 | −0.247 | −0.039 | 0.131 | 0.390 | 0.644 |
| (0.222, 0.389, 0.25) | −0.921 | −0.742 | −0.572 | −0.492 | −0.262 | −0.041 | 0.133 | 0.298 |
| (−0.444, 0.389, 0.25) | −1.779 | −1.538 | −1.379 | −1.209 | −0.819 | −0.291 | 0.041 | 0.184 |
| (0.444, 0.056, 0) | −1.746 | −1.576 | −1.405 | −1.120 | −0.800 | −0.503 | 0.042 | 0.310 |
| (0.278, 0.333, 0.25) | −1.151 | −1.046 | −0.773 | −0.642 | −0.307 | −0.195 | 0.043 | 0.279 |
| (0.333, 0.111, 0.25) | −1.539 | −1.327 | −1.131 | −0.973 | −0.606 | −0.328 | 0.044 | 0.373 |
| (0.167, 0.167, 0.25) | −0.933 | −0.807 | −0.599 | −0.395 | −0.274 | 0.044 | 0.445 | 0.522 |
| (0.111, 0.333, 0.5) | −0.648 | −0.437 | −0.333 | −0.044 | 0.155 | 0.226 | 0.433 | 0.571 |
| (0.5, 0, 0.25) | −1.815 | −1.488 | −1.412 | −1.149 | −0.874 | −0.462 | 0.045 | 0.299 |
| (0.389, 0, 0.5) | −1.739 | −1.564 | −1.329 | −1.189 | −0.844 | −0.418 | 0.045 | 0.360 |
| (0.5, 0, 0) | −1.747 | −1.594 | −1.477 | −1.161 | −0.866 | −0.526 | 0.046 | 0.309 |
| (−0.111, 0, 0.25) | −1.018 | −0.914 | −0.629 | −0.425 | −0.341 | −0.046 | 0.324 | 0.669 |
| (0, 0.222, 0) | −0.578 | −0.327 | −0.126 | −0.047 | 0.107 | 0.206 | 0.398 | 0.521 |
| (0.333, 0.222, 0.25) | −1.458 | −1.311 | −0.943 | −0.785 | −0.518 | −0.343 | 0.047 | 0.464 |
| (0.389, 0.333, 0.25) | −1.538 | −1.429 | −1.271 | −0.962 | −0.516 | −0.267 | 0.048 | 0.398 |
| (0.056, 0.444, 0.5) | −0.439 | −0.325 | −0.189 | 0.048 | 0.138 | 0.314 | 0.504 | 0.589 |
| (0, 0.167, 0.25) | −0.479 | −0.448 | −0.194 | −0.126 | −0.049 | 0.202 | 0.278 | 0.444 |
| (0.167, −0.278, 0.25) | −0.850 | −0.784 | −0.692 | −0.615 | −0.401 | −0.049 | 0.402 | 0.764 |
| (0, 0.056, 0.5) | −0.756 | −0.637 | −0.434 | −0.190 | −0.049 | 0.158 | 0.285 | 0.604 |
| (0.444, 0.222, 0.5) | −1.681 | −1.621 | −1.365 | −1.064 | −0.671 | −0.184 | 0.049 | 0.304 |
| (0.278, 0.333, 0.5) | −1.113 | −0.941 | −0.742 | −0.574 | −0.447 | −0.338 | 0.049 | 0.247 |
| (0.278, 0.222, 0) | −1.288 | −1.178 | −0.822 | −0.649 | −0.322 | −0.152 | 0.050 | 0.539 |

For the density VASP printed:

```
       N       E                     dE             d eps       ncg     rms          rms(c)
DAV:   1    -0.381505181278E+03   -0.38151E+03   -0.81302E-03 21636   0.200E-01    0.907E-01
DAV:   2    -0.381505293645E+03   -0.11237E-03   -0.13078E-03 16128   0.530E-01    0.863E-01
DAV:   3    -0.381506323845E+03   -0.10302E-02   -0.48257E-03 14688   0.118E+00    0.824E-01
DAV:   4    -0.381504906734E+03    0.14171E-02   -0.30479E-03 13167   0.100E+00    0.613E-02
DAV:   5    -0.381505034617E+03   -0.12788E-03   -0.95369E-04 11826   0.720E-01    0.588E-02
DAV:   6    -0.381504848574E+03    0.18604E-03   -0.47534E-04 11817   0.397E-01    0.472E-02
DAV:   7    -0.381504869123E+03   -0.20549E-04   -0.84319E-05 10629   0.155E-01    0.250E-02
DAV:   8    -0.381504863543E+03    0.55803E-05   -0.29205E-05  9054   0.992E-02
   1 F= -.38150486E+03 E0= -.38148681E+03  d E =-.361161E-01
```

### The Fermi surface

Counting the electrons on the fine mesh at 300 K puts the Fermi level +6 meV from VASP's. The sheets are:

| Band | Share of the zone filled | States per eV and cell | Speed (10⁶ m/s) | Width (eV) |
| --- | --- | --- | --- | --- |
| 126 | 0.941 | 1.42 | 0.28 | 1.57 |
| 127 | 0.810 | 1.33 | 0.41 | 1.36 |
| 128 | 0.677 | 1.23 | 0.45 | 1.00 |
| 129 | 0.073 | 2.76 | 0.23 | 0.68 |

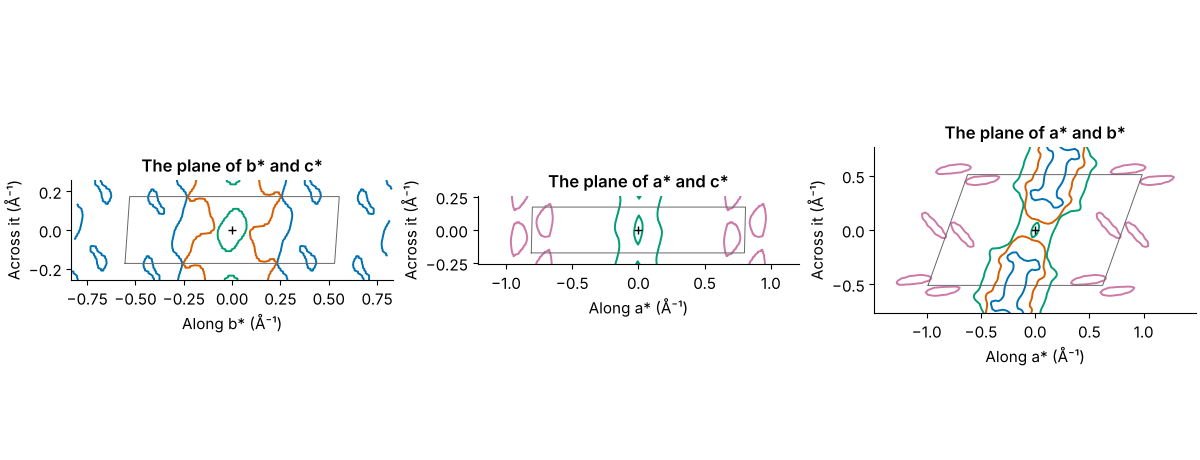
The Fermi surface of La2GaCu10Si5Sb6 (S19), cut by three planes through Γ, which the cross marks. The grey outline is one cell of the reciprocal lattice, whose a*, b* and c* lie along the Cartesian directions (−0.34, −0.94, −0.02), (−1.00, 0.00, −0.07) and (0.00, 0.00, −1.00). Colours tell the bands apart.

### Conduction

With one time τ between collisions, σ/τ = e² ∑ vv (−∂f/∂E) over a unit volume. At 300 K, in 10¹⁹ S/(m s), it is:

```
    8.457     0.000    -0.385
    0.000    15.134     0.000
   -0.385     0.000     3.202
```

Each principal value gives a plasma energy ħ√(σ/τε₀). With one free path λ instead, σ/λ is the same sum with each term over its speed. In 10¹⁴ S/m² it is:

```
    2.536     0.000    -0.185
    0.000     3.510     0.000
   -0.185     0.000     1.142
```

4 bands cross the Fermi level, with 0.28 states per eV and atom and a root mean square speed of 0.33×10⁶ m/s. The unscreened plasma energies along the principal axes are 1.2, 2.0 and 2.7 eV. The product of the resistivity and the free path is 42×10⁻¹⁶ Ω m², the inverse of the mean σ/λ, which is for grains side by side.

| T (K) | Fermi level (meV) | States per eV and atom | σ/τ (S/(m s)) | σ/τ on the coarser mesh | S (μV/K) | S on the coarser mesh |
| --- | --- | --- | --- | --- | --- | --- |
| 300 | +6 | 0.282 | 8.93×10¹⁹ | 5.91×10¹⁹ | −3.5 | −0.7 |
| 600 | −1 | 0.269 | 8.88×10¹⁹ | 5.91×10¹⁹ | +9.7 | +16.8 |
| 900 | −8 | 0.274 | 9.02×10¹⁹ | 6.01×10¹⁹ | +21.3 | +33.3 |

### Limits

The cell has an odd number of electrons, so without spin polarisation it must come out as a metal. A doubled cell or magnetic order may open a gap, and this calculation tried neither. Two bands touch within 0.1 eV of the Fermi level. The Fourier series rounds that crossing, which tends to make the density of states too high and the speeds too low. A mesh twice as coarse, on the same density, changes the mean σ/τ by 34%, and a Fourier series smooths the places where bands cross. Spin–orbit coupling is left out. The time between collisions wasn't calculated, since that needs the coupling to phonons, so no resistivity is predicted. One time for all carriers often gives a metal's Seebeck coefficient the wrong sign.
